# Simulated properties of Ba5Eu2Se4O16, polymorph S5

The nominal charges in Ba5Eu2Se4O16 are Ba +2, Eu +3, Se +4 and O -2. A structure search gave the polymorphs and their orderings their names. “The learned potential” is the interatomic potential of that search. Our DFT code, like VASP, is a plane-wave DFT code. r²SCAN+EpsX is a hybrid whose share of exact exchange is set by the crystal's calculated ε∞. These logs supplement a report on the compound, whose other calculations supply the inputs that aren't derived here.

S5, an ordered state, as partly relaxed in r²SCAN+rVV10 with no U, in fractional coordinates:
P1; a 8.884, b 9.093, c 12.580, α 90.0, β 70.4, γ 90.0
Ba 0.825 0.403 0.328
Ba 0.153 0.904 0.679
Ba 0.828 0.887 0.320
Ba 0.126 0.382 0.683
Ba 0.489 0.379 0.007
Ba 0.482 0.879 0.000
Ba 0.315 0.383 0.345
Ba 0.666 0.882 0.662
Ba 0.327 0.872 0.337
Ba 0.665 0.367 0.669
Eu 0.488 0.628 0.507
Eu 0.494 0.130 0.503
Eu 0.989 0.631 0.504
Eu 0.996 0.127 0.499
Se 0.165 0.647 0.162
Se 0.320 0.152 0.834
Se 0.644 0.143 0.167
Se 0.820 0.649 0.842
Se 0.661 0.644 0.170
Se 0.811 0.143 0.846
Se 0.142 0.152 0.175
Se 0.330 0.649 0.823
O 0.030 0.881 0.508
O 0.538 0.382 0.495
O 0.448 0.873 0.513
O 0.957 0.373 0.499
O 0.894 0.123 0.701
O 0.533 0.618 0.307
O 0.482 0.611 0.699
O 0.154 0.108 0.306
O 0.356 0.336 0.840
O 0.100 0.611 0.305
O 0.869 0.592 0.703
O 0.629 0.329 0.185
O 0.940 0.151 0.210
O 0.171 0.639 0.778
O 0.837 0.639 0.193
O 0.144 0.145 0.812
O 0.480 0.114 0.129
O 0.618 0.621 0.891
O 0.366 0.620 0.129
O 0.615 0.110 0.863
O 0.824 0.834 0.823
O 0.632 0.827 0.156
O 0.447 0.115 0.699
O 0.187 0.334 0.170
O 0.805 0.330 0.852
O 0.575 0.087 0.306
O 0.358 0.834 0.828
O 0.163 0.834 0.166
O 0.240 0.170 0.520
O 0.745 0.086 0.496
O 0.755 0.674 0.480
O 0.232 0.583 0.510
Ba has 7 to 10 O at 2.67–3.23 Å (uncounted ones from 3.27); Eu has 6 O at 2.22–2.42 Å; Se has 3 O at 1.69–1.73 Å.
By those neighbours, the Ba polyhedra share corners, edges and faces with one another and form a three-dimensional network; the Eu polyhedra share corners with one another and form sheets; no two Se share an anion. All the bonds between cations and anions together form a three-dimensional network.

A calculation below may use another cell or other axes, or relax the structure again.

## Magnetism of Ba5Eu2Se4O16, polymorph S5

These runs look for the magnetic ground state. They fix a Hubbard U, try several fillings of the open shells, and go on to compare spin orders where there are any to compare.

Starting structure, polymorph S5, from a relaxation in r²SCAN+rVV10 that didn't meet its tolerances
atoms  volume (Å³ an atom)
54     17.729

Our DFT code, linear response in r²SCAN+U, polymorph S5, in a first state, with U in = Eu 4.0 eV, cell repeated 1×1×1
Crystal: 54 atoms, lattice volume = 957.344 Å³
Eu (atom 50 and its equivalents): n₀ = 6.1450, χ₀ = -0.0903 eV⁻¹, χ = -0.0683 eV⁻¹, U = 3.568 eV
Eu (atom 51 and its equivalents): n₀ = 6.1529, χ₀ = -0.0915 eV⁻¹, χ = -0.0688 eV⁻¹, U = 3.607 eV
Eu (atom 52 and its equivalents): n₀ = 6.1645, χ₀ = -0.0995 eV⁻¹, χ = -0.0726 eV⁻¹, U = 3.715 eV
Eu (atom 53 and its equivalents): n₀ = 6.1517, χ₀ = -0.0924 eV⁻¹, χ = -0.0694 eV⁻¹, U = 3.582 eV

Our DFT code, linear response in r²SCAN+U, polymorph S5, in the lowest state of the search below, with U in = Eu 3.62 eV, cell repeated 1×1×1
Crystal: 54 atoms, lattice volume = 957.344 Å³
Eu (atom 50 and its equivalents): n₀ = 6.1604, χ₀ = -0.1038 eV⁻¹, χ = -0.0746 eV⁻¹, U = 3.756 eV
Eu (atom 51 and its equivalents): n₀ = 6.1656, χ₀ = -0.1024 eV⁻¹, χ = -0.0739 eV⁻¹, U = 3.758 eV
Eu (atom 52 and its equivalents): n₀ = 6.1734, χ₀ = -0.1070 eV⁻¹, χ = -0.0760 eV⁻¹, U = 3.813 eV
Eu (atom 53 and its equivalents): n₀ = 6.1633, χ₀ = -0.1023 eV⁻¹, χ = -0.0741 eV⁻¹, U = 3.722 eV

U by element, polymorph S5. The U used comes from the state before the last search, as the mean over that element's sites, and the last column is how far it moves when recalculated in that search's lowest state
element  U used (eV)  from             change (eV)
Eu       3.62         linear response  0.14

Occupation-matrix control in r²SCAN+U, polymorph S5, Eu with 6 electrons: 11 of 11 starts converged (its two orbital bases give 11 distinct high-spin fillings), and the lowest 10 are listed
start                                              above lowest (eV an ion)  gap (eV)  moments (μB)
↑ x3 y3 x(y2-z2) y(z2-x2) z(x2-y2) xyz, ↓ none     0.0000                    1.51      Eu |m| 5.89 to 5.91
↑ z3 xz2 yz2 z(x2-y2) xyz x(x2-3y2), ↓ none        0.0000                    1.51      Eu |m| 5.89 to 5.91
↑ z3 xz2 z(x2-y2) xyz x(x2-3y2) y(3x2-y2), ↓ none  0.0029                    1.56      Eu |m| 5.89 to 5.91
↑ z3 xz2 yz2 z(x2-y2) xyz y(3x2-y2), ↓ none        0.0030                    1.46      Eu |m| 5.89 to 5.91
↑ y3 z3 x(y2-z2) y(z2-x2) z(x2-y2) xyz, ↓ none     0.1052                    1.54      Eu |m| 5.89 to 5.92
↑ x3 z3 x(y2-z2) y(z2-x2) z(x2-y2) xyz, ↓ none     0.1922                    0.83      Eu |m| 5.84 to 5.92
↑ x3 y3 z3 y(z2-x2) z(x2-y2) xyz, ↓ none           0.2121                    1.24      Eu |m| 5.84 to 5.86
↑ x3 y3 z3 x(y2-z2) z(x2-y2) xyz, ↓ none           0.2183                    1.22      Eu |m| 5.84 to 5.86
↑ x3 y3 z3 x(y2-z2) y(z2-x2) xyz, ↓ none           0.2218                    1.18      Eu |m| 5.83 to 5.86
↑ x3 y3 z3 x(y2-z2) y(z2-x2) z(x2-y2), ↓ none      0.3045                    1.09      Eu |m| 5.82 to 5.84

Our DFT code, U-ramping in r²SCAN+U, polymorph S5 (some columns)
ramp step   1: up U = 0.0000 eV  F+E_penalty+E_count = -156823.47897888 eV  (n_scf = 88, accepted)
ramp step   2: up U = 0.2500 eV  F+E_penalty+E_count = -156823.29744486 eV  (n_scf = 40, rejected: om_jump)
ramp step   3: up U = 0.1250 eV  F+E_penalty+E_count = -156823.38665019 eV  (n_scf = 38, accepted)
ramp step   4: up U = 0.2500 eV  F+E_penalty+E_count = -156823.29744486 eV  (n_scf = 33, accepted)
ramp step   5: up U = 0.5000 eV  F+E_penalty+E_count = -156823.12674978 eV  (n_scf = 34, accepted)
ramp step   6: up U = 0.7500 eV  F+E_penalty+E_count = -156822.96439748 eV  (n_scf = 34, accepted)
ramp step   7: up U = 1.2500 eV  F+E_penalty+E_count = -156822.65903606 eV  (n_scf = 36, accepted)
ramp step   8: up U = 1.7500 eV  F+E_penalty+E_count = -156822.37450344 eV  (n_scf = 36, accepted)
ramp step   9: up U = 2.5000 eV  F+E_penalty+E_count = -156821.98072022 eV  (n_scf = 41, accepted)
ramp step  10: up U = 3.2500 eV  F+E_penalty+E_count = -156821.62277449 eV  (n_scf = 42, accepted)
ramp step  11: up U = 3.6200 eV  F+E_penalty+E_count = -156821.45853621 eV  (n_scf = 39, accepted)

The routes to the ground state at that U, polymorph S5. Each is named for its start, which the run is free to leave. The fillings tried have the nominal charge's count of electrons, or one within an electron of it. Where none of them beat the state that the search began with, an element's lowest filling is that state's
route                          E (eV)         gap (eV)  moments (μB)
lowest of all                  -156821.46442  1.509     Eu +5.91,+5.89,+5.90,+5.91
each element's lowest filling  -156821.46442  1.507     Eu +5.91,+5.89,+5.90,+5.91
Our code's search              -156821.46438  1.509     Eu +5.91,+5.89,+5.90,+5.91
U-ramping                      -156821.45854  1.527     Eu +5.90,+5.89,+5.90,+5.91

Unlike fillings after relaxation of the cell and atoms in r²SCAN+U+D4, polymorph S5. The spin orders are calculated on filling 1
state      atoms  volume (Å³ an atom)  space group  E (eV)         gap (eV)  moments (μB)
filling 1  54     17.901               P1           -156825.55315  1.464     Eu +5.91,+5.90,+5.91,+5.90
filling 2  54     17.901               P1           -156825.55315  1.464     Eu +5.91,+5.90,+5.91,+5.90

The primitive cell to which the supercells and wavevectors below refer, and its spins, polymorph S5
a =   8.8889  -0.0017  -0.0043  (Å; length 8.889)
b =   0.0120   9.1453  -0.0041  (Å; length 9.145)
c =   4.2504   0.0065  11.8891  (Å; length 12.626)
element  fractional position   moment (μB)
Eu       0.5129 0.6290 0.4928  +5.91
Eu       0.5069 0.1307 0.4971  +5.91
Eu       0.0110 0.6317 0.4962  +5.91
Eu       0.0049 0.1284 0.5015  +5.90

Collinear spin orders in r²SCAN+U, polymorph S5, with the occupation matrices held (which in tests changed such energies by up to about a third): the lowest 14 of 30, each against parallel spins in its own supercell (rows of the matrix on the primitive cell)
supercell    spins     above parallel (meV a primitive cell)  gap (eV)
100/010/002  uudddduu  -11.184                                1.59
100/010/001  uudd      -10.537                                1.61
100/011/002  uudddduu  -8.776                                 1.69
100/020/001  uudddduu  -8.342                                 1.69
100/010/002  udduduud  -6.882                                 1.67
101/010/002  uuuudddd  -6.257                                 1.58
100/010/001  uddu      -6.180                                 1.68
100/020/001  uuududdu  -6.082                                 1.58
101/010/002  uudddduu  -5.682                                 1.58
100/020/001  uudduduu  -5.640                                 1.57
101/010/002  uuuddddu  -5.210                                 1.62
101/011/002  uuuudddd  -4.654                                 1.67
101/010/002  uuuuuddd  -4.211                                 1.55
100/011/002  uuuddddu  -4.079                                 1.63

The order that is called the lowest from here on, polymorph S5
uudddduu in 100/010/002

Orders of polymorph S5 that are left out of that ranking and of the fit
supercell    spins     above parallel (meV a primitive cell)  why
101/011/002  uduududd  -5.157                                 It lies far off the others' fit, as when an f shell's orbitals turn.
101/011/002  uuuddddu  -5.870                                 It lies far off the others' fit, as when an f shell's orbitals turn.

Heisenberg fit, E = −Σ J s·s′ over pairs of unit spins within 12.36 Å, polymorph S5: 30 orders, rms energy 5.201 meV, rms miss of an order that is left out 0.488 meV
pair   distance (Å)  pairs a cell  J (meV)         error (meV)
Eu–Eu  4.44–4.45     4             -1.355          0.032
Eu–Eu  4.54–4.56     2             0.613           0.082
Eu–Eu  4.59–4.60     2             0.432           0.082
Eu–Eu  6.35–6.36     4             0.112           0.039
Eu–Eu  6.39–6.41     4             -0.124          0.039
Eu–Eu  8.89–8.89     4             not determined
Eu–Eu  9.15–9.15     4             not determined
Eu–Eu  9.95–9.96     2             not determined
Eu–Eu  9.98–9.98     2             not determined
Eu–Eu  10.01–10.03   2             not determined
Eu–Eu  10.03–10.04   2             not determined
Eu–Eu  10.14–10.15   4             not determined
Eu–Eu  10.18–10.19   4             not determined
Eu–Eu  11.84–11.85   2             not determined
Eu–Eu  11.93–11.95   2             not determined

Our DFT code, HSE06, polymorph S5, the lowest order, run in supercell 100/010/002
Crystal: 108 atoms, lattice volume = 1933.313 Å³
Magnetization: 0.0000 μB (488.0000 up, 488.0000 down)
Absolute magnetization: 49.2063 μB (∫|ρ↑−ρ↓|, with the PAW one-centre terms)
E sigma→0 (E₀):  -313132.340346 eV

Our DFT code, HSE06, polymorph S5, a rival (uudd in 100/010/001), run in supercell 100/010/002
Crystal: 108 atoms, lattice volume = 1933.313 Å³
Magnetization: 0.0000 μB (488.0000 up, 488.0000 down)
Absolute magnetization: 49.2063 μB (∫|ρ↑−ρ↓|, with the PAW one-centre terms)
E sigma→0 (E₀):  -313132.340348 eV

That rival above the lowest order, polymorph S5. It is the closest among the orders that fit one supercell with the lowest, kept their moments before the hybrid and differ from it in the fitted pairs' alignments. The hybrid's difference is rounded to a hundredth of a meV
functional  meV a primitive cell
r²SCAN+U    0.648
HSE06       -0.000

Classical Monte Carlo on the fitted couplings, without anisotropy, polymorph S5. Those that aren't determined keep the damped fit's own values. The order parameter m is the root of the spins' share in their strongest wavevector, and the other columns are the largest cell's. χ is from the net moment's mean square with nothing subtracted, so in a cell with a net moment it grows with the cell
T (K)  m, 576 spins  m, 1536 spins  m, 3840 spins  C (k_B a spin)  χ (μB/T a spin)  net moment / saturation  wavevector
1.27   0.767         0.650          0.746          0.99            0.248            0.003                    0 0 0.5
1.69   0.719         0.696          0.621          0.91            0.252            0.003                    0 0 0.375
2.08   0.700         0.632          0.681          1.28            0.243            0.004                    0 0 0.375
2.77   0.717         0.565          0.633          1.20            0.27             0.005                    0 0 0.5
3.67   0.641         0.532          0.543          1.07            0.255            0.005                    0 0 0.25
4.87   0.570         0.460          0.465          1.29            0.272            0.006                    0 0 0.375
6.03   0.481         0.416          0.323          1.44            0.253            0.007                    0 0 0.25
8      0.330         0.230          0.158          1.40            0.299            0.008                    0 0 0.25
10     0.218         0.152          0.104          1.00            0.354            0.010                    0 0 0.125
13.1   0.185         0.122          0.082          0.50            0.278            0.010                    0 0 0.25

Peaks in that Monte Carlo, polymorph S5
spins  peak of m's variance (K)  maximum of smoothed C (K)  its height (k_B a spin)
576    1.1                       6.94                       1.54
1536   1.71                      6.47                       1.61
3840   4.04                      6.94                       1.59
peak of m's variance for 8 sets of couplings drawn from the fit's errors, each cooled through half as many temperatures, 576 spins (K): 6.52, 0.78, 4.12, 5.52, 4.85, 3.3, 1.64, 5.91
their standard deviation (K): 2.05
m at the lowest temperature (0.331 K), from the smallest cell to the largest: 0.915, 0.919, 0.927
the largest cell's strongest wavevector at the 37 temperatures below the peak: 0 0 0.5 at 26; 0 0 0.375 at 8; 0 0 0.25 at 3
its highest m there: 0.939

The lowest order after its own relaxation in r²SCAN+U+D4, polymorph S5. A supercell has its own k-mesh, so this energy doesn't compare with the primitive cell's
state         atoms  volume (Å³ an atom)  space group  E (eV)         gap (eV)  moments (μB)
lowest order  108    17.901               P1           -313651.12982  1.582     Eu +5.92,+5.91,-5.92,-5.91,-5.92,-5.91,+5.92,+5.91



Our DFT code, the run with spin–orbit coupling, polymorph S5. Fully relativistic potentials give this energy a zero of its own.
r²SCAN+U gives a shell that isn't half full too little orbital moment, in an f shell by several times, so its orbital and total moments here are unreliable
Magnetization: |M| = 0.0000 μB,  M = (+0.0000, -0.0000, +0.0000) μB
E sigma→0 (E₀):  -313175.619238 eV
--- Hubbard shell moments (per corrected site; Tr N in electrons; μ in μ_B) ---
  shell 0 (Eu): Tr N=6.1491  μ_S=(+5.9679, +0.0007, +0.0001)  μ_L=(-0.3360, -0.0221, -0.0053)  μ=(+5.6319, -0.0214, -0.0052)
  shell 1 (Eu): Tr N=6.1517  μ_S=(+5.9665, -0.0007, +0.0004)  μ_L=(-0.3281, +0.0232, -0.0065)  μ=(+5.6384, +0.0224, -0.0062)
  shell 2 (Eu): Tr N=6.1582  μ_S=(-5.9715, +0.0008, +0.0005)  μ_L=(+0.3212, -0.0264, -0.0086)  μ=(-5.6503, -0.0256, -0.0081)
  shell 3 (Eu): Tr N=6.1568  μ_S=(-5.9695, -0.0007, +0.0002)  μ_L=(+0.3282, +0.0249, -0.0048)  μ=(-5.6413, +0.0241, -0.0047)
  shell 4 (Eu): Tr N=6.1491  μ_S=(-5.9679, -0.0007, -0.0001)  μ_L=(+0.3360, +0.0221, +0.0053)  μ=(-5.6319, +0.0214, +0.0052)
  (the other shells' lines are left out)

Our DFT code, high-frequency dielectric tensor by linear response in HSE06, polymorph S5, and the hybrid's share of exact exchange
  3.323   -0.025   -0.044
 -0.025    3.366    0.001
 -0.044    0.001    3.058
3 / trace = 3 / 9.747 = 0.308
Our DFT code warned that the k-mesh looks too coarse for this response.

On the structure relaxed in r2SCAN+EpsX+D4, polymorph S5 (108 atoms, P1, 17.534 Å³ an atom). The gaps are between the points of a coarse k-mesh, and so are upper limits
method and order                E (eV)         gap (eV)  net moment (μB)  moments (μB)
r2SCAN+EpsX+D4, lowest order    -313592.54475  5.646     0.0              Eu +5.90,+5.89,-5.89,-5.89,-5.90,-5.89,+5.89,+5.89
r2SCAN+EpsX+D4, parallel spins  -313592.5334   5.555     48.0             Eu +5.89,+5.89,+5.89,+5.89,+5.89,+5.89,+5.89,+5.89
HSE06+D4, lowest order          -313151.65309  3.254     0.0              Eu +5.88,+5.87,-5.88,-5.87,-5.88,-5.87,+5.88,+5.87

The lowest order's own cell after that relaxation, and its moments over 0.3 μB, polymorph S5
a =   8.8472  -0.0096  -0.0068  (Å; length 8.847)
b =   0.0038   9.0957  -0.0141  (Å; length 9.096)
c =  -0.3931  -0.0112  23.5322  (Å; length 23.535)
element  fractional position   moment (μB)
Eu       0.7598 0.6283 0.2454  +5.90
Eu       0.7563 0.1305 0.2488  +5.89
Eu       0.2602 0.6315 0.2477  -5.89
Eu       0.2558 0.1281 0.2515  -5.89
Eu       0.2598 0.6283 0.7454  -5.90
Eu       0.2563 0.1305 0.7488  -5.89
Eu       0.7602 0.6315 0.7477  +5.89
Eu       0.7558 0.1281 0.7515  +5.89

### Limits

An order is the lowest only among the collinear ones that were tried, and on the one state of the open shells that they started from. Any temperature is for classical spins with fitted couplings. For an open f shell that isn't half filled, those leave out the shell's large anisotropy, and the temperature is no prediction.

## Charges and bonding of Ba5Eu2Se4O16 in polymorph S5

It is one ordered structure, in space group P1.

Bader's analysis divides space at the surfaces across which the electron density has no gradient, so that each nucleus has a basin. The basins were found in the density of all electrons, rebuilt from the projector-augmented waves, with the weights of Yu and Trinkle in critic2. The smooth valence density was then added up in them, since a grid can't resolve the cusps at the nuclei.

The cell has 54 atoms, and these vectors in Å, which fix the axes x, y and z and all fractional coordinates: a₁ = (8.8841, -0.0083, -0.0121); a₂ = (0.0053, 9.0931, -0.0076); a₃ = (4.2376, -0.0013, 11.8448). The density is that of r²SCAN+rVV10 in VASP at 600 eV, on a 2×2×2 mesh of k-points, and is tabulated on a grid of 128×144×180 points. A Hubbard U − J of 6.7 eV on the f shell of Eu is added, as calculated in VASP for this composition, chosen within the range tried to match HSE06's gap, and the structure is kept as it was relaxed, without a U and with the relaxation's own spins. The spins are in the lowest collinear order that was found for a cell of 54 atoms, with opposed sublattices.

```
       N       E                     dE             d eps       ncg     rms          rms(c)
DAV:   1     0.727266066164E+04    0.72727E+04   -0.17879E+05  8640   0.190E+03
DAV:   2     0.117945661804E+04   -0.60932E+04   -0.58505E+04 11760   0.784E+02
DAV:   3    -0.661653713091E+03   -0.18411E+04   -0.16957E+04 14175   0.381E+02
DAV:   4    -0.984770070467E+03   -0.32312E+03   -0.31533E+03 15795   0.194E+02
DAV:   5    -0.100202652017E+04   -0.17256E+02   -0.17062E+02 16245   0.566E+01
DAV:   6    -0.100294619489E+04   -0.91967E+00   -0.91447E+00 16245   0.122E+01    0.102E+02
DAV:   7    -0.869153571589E+03    0.13379E+03   -0.30181E+01 12690   0.211E+01    0.963E+01
DAV:   8    -0.863303315738E+03    0.58503E+01   -0.87058E+00 16455   0.939E+00    0.926E+01
DAV:   9    -0.851458821315E+03    0.11844E+02   -0.38183E+01 15000   0.263E+01    0.846E+01
DAV:  10    -0.845896395467E+03    0.55624E+01   -0.37645E+01 16365   0.377E+01    0.946E+01
DAV:  11    -0.847500900054E+03   -0.16045E+01   -0.55267E+00 14400   0.814E+00    0.105E+02
DAV:  12    -0.846590053809E+03    0.91085E+00   -0.79151E+00 15900   0.109E+01    0.102E+02
DAV:  13    -0.847029833624E+03   -0.43978E+00   -0.21040E+01 14025   0.285E+01    0.502E+01
DAV:  14    -0.847382749044E+03   -0.35292E+00   -0.46967E+00 15555   0.871E+00    0.370E+01
DAV:  15    -0.846972750277E+03    0.41000E+00   -0.53230E-01 15450   0.359E+00    0.345E+01
DAV:  16    -0.846195723849E+03    0.77703E+00   -0.21620E+00 15480   0.132E+01    0.232E+01
DAV:  17    -0.846290835888E+03   -0.95112E-01   -0.22902E+00 16035   0.921E+00    0.287E+01
DAV:  18    -0.846061521726E+03    0.22931E+00   -0.40592E-01 14970   0.243E+00    0.320E+01
DAV:  19    -0.846337198984E+03   -0.27568E+00   -0.39716E-01 15810   0.162E+00    0.311E+01
DAV:  20    -0.846253848064E+03    0.83351E-01   -0.38625E-02 16485   0.807E-01    0.312E+01
DAV:  21    -0.846800093027E+03   -0.54624E+00   -0.54653E-01 15090   0.413E+00    0.316E+01
DAV:  22    -0.847284232699E+03   -0.48414E+00   -0.16718E+00 14235   0.103E+01    0.329E+01
DAV:  23    -0.847298703957E+03   -0.14471E-01   -0.23987E-01 14460   0.350E+00    0.329E+01
DAV:  24    -0.847073096413E+03    0.22561E+00   -0.55292E-01 13380   0.713E+00    0.367E+01
DAV:  25    -0.847115050947E+03   -0.41955E-01   -0.25442E-01 15255   0.318E+00    0.406E+01
DAV:  26    -0.847411045539E+03   -0.29599E+00   -0.24456E-01 14970   0.368E+00    0.373E+01
DAV:  27    -0.847831808205E+03   -0.42076E+00   -0.41839E-01 14865   0.421E+00    0.361E+01
DAV:  28    -0.848173786650E+03   -0.34198E+00   -0.14531E+00 14805   0.608E+00    0.300E+01
DAV:  29    -0.848211721017E+03   -0.37934E-01   -0.19373E-01 13845   0.144E+00    0.321E+01
DAV:  30    -0.848201356146E+03    0.10365E-01   -0.16742E-02 14970   0.598E-01    0.327E+01
DAV:  31    -0.848229932203E+03   -0.28576E-01   -0.13972E-02 15480   0.920E-01    0.319E+01
DAV:  32    -0.848180543177E+03    0.49389E-01   -0.10148E-01 14055   0.251E+00    0.269E+01
DAV:  33    -0.848188603477E+03   -0.80603E-02   -0.25730E-02 13875   0.562E-01    0.249E+01
DAV:  34    -0.848210183063E+03   -0.21580E-01   -0.44050E-02 14880   0.126E+00    0.203E+01
DAV:  35    -0.848242381649E+03   -0.32199E-01   -0.16937E-01 14430   0.304E+00    0.130E+01
DAV:  36    -0.848284533760E+03   -0.42152E-01   -0.12008E-01 14880   0.264E+00    0.807E+00
DAV:  37    -0.848287015503E+03   -0.24817E-02   -0.48139E-02 16065   0.114E+00    0.879E+00
DAV:  38    -0.848281328003E+03    0.56875E-02   -0.28439E-02 14925   0.970E-01    0.697E+00
DAV:  39    -0.848274023828E+03    0.73042E-02   -0.87617E-02 14445   0.208E+00    0.579E+00
DAV:  40    -0.848289461001E+03   -0.15437E-01   -0.35165E-02 15495   0.850E-01    0.631E+00
DAV:  41    -0.848294390462E+03   -0.49295E-02   -0.93533E-03 16365   0.548E-01    0.558E+00
DAV:  42    -0.848311559896E+03   -0.17169E-01   -0.26414E-02 14175   0.131E+00    0.581E+00
DAV:  43    -0.848322378999E+03   -0.10819E-01   -0.11281E-02 15390   0.554E-01    0.508E+00
DAV:  44    -0.848324197200E+03   -0.18182E-02   -0.61087E-03 15750   0.447E-01    0.458E+00
DAV:  45    -0.848329725568E+03   -0.55284E-02   -0.22515E-03 15630   0.266E-01    0.375E+00
DAV:  46    -0.848337614759E+03   -0.78892E-02   -0.64385E-03 14640   0.605E-01    0.386E+00
DAV:  47    -0.848340056644E+03   -0.24419E-02   -0.30998E-03 15555   0.300E-01    0.340E+00
DAV:  48    -0.848340869619E+03   -0.81298E-03   -0.57705E-04 13725   0.108E-01    0.336E+00
DAV:  49    -0.848341971019E+03   -0.11014E-02   -0.38914E-04 13785   0.127E-01    0.336E+00
DAV:  50    -0.848344241048E+03   -0.22700E-02   -0.10348E-03 15405   0.256E-01    0.317E+00
DAV:  51    -0.848347268796E+03   -0.30277E-02   -0.18893E-03 16095   0.334E-01    0.259E+00
DAV:  52    -0.848350192411E+03   -0.29236E-02   -0.14947E-03 16125   0.237E-01    0.225E+00
DAV:  53    -0.848352154730E+03   -0.19623E-02   -0.38224E-04 13380   0.165E-01    0.212E+00
DAV:  54    -0.848353506224E+03   -0.13515E-02   -0.28983E-04 12885   0.124E-01    0.199E+00
DAV:  55    -0.848355822666E+03   -0.23164E-02   -0.45034E-04 12840   0.201E-01    0.170E+00
DAV:  56    -0.848357908961E+03   -0.20863E-02   -0.62279E-04 14115   0.194E-01    0.148E+00
DAV:  57    -0.848359165001E+03   -0.12560E-02   -0.43314E-04 13605   0.163E-01    0.139E+00
DAV:  58    -0.848358866297E+03    0.29870E-03   -0.12079E-04 11805   0.524E-02    0.156E+00
DAV:  59    -0.848360330236E+03   -0.14639E-02   -0.21759E-04 12165   0.151E-01    0.147E+00
DAV:  60    -0.848362841138E+03   -0.25109E-02   -0.70461E-04 13785   0.249E-01    0.138E+00
DAV:  61    -0.848364765602E+03   -0.19245E-02   -0.55888E-04 12915   0.183E-01    0.115E+00
DAV:  62    -0.848366822682E+03   -0.20571E-02   -0.55098E-04 13305   0.188E-01    0.111E+00
DAV:  63    -0.848368257050E+03   -0.14344E-02   -0.29678E-04 12615   0.141E-01    0.985E-01
DAV:  64    -0.848369634899E+03   -0.13778E-02   -0.25366E-04 11655   0.134E-01    0.857E-01
DAV:  65    -0.848370068363E+03   -0.43346E-03   -0.93508E-05 11415   0.520E-02    0.827E-01
DAV:  66    -0.848370615800E+03   -0.54744E-03   -0.33699E-05  8610   0.555E-02    0.773E-01
DAV:  67    -0.848369647962E+03    0.96784E-03   -0.91693E-05  9615   0.113E-01    0.102E+00
DAV:  68    -0.848370079670E+03   -0.43171E-03   -0.21191E-05  7410   0.507E-02    0.972E-01
DAV:  69    -0.848371476427E+03   -0.13968E-02   -0.19315E-04 11190   0.131E-01    0.864E-01
DAV:  70    -0.848376785783E+03   -0.53094E-02   -0.28600E-03 14175   0.522E-01    0.482E-01
DAV:  71    -0.848376923587E+03   -0.13780E-03   -0.52169E-04 11310   0.623E-02    0.450E-01
DAV:  72    -0.848376989342E+03   -0.65756E-04   -0.26616E-05  9570   0.269E-02    0.481E-01
DAV:  73    -0.848379149196E+03   -0.21599E-02   -0.51790E-04 12375   0.219E-01    0.295E-01
DAV:  74    -0.848379806660E+03   -0.65746E-03   -0.11887E-04 11025   0.706E-02    0.262E-01
DAV:  75    -0.848381692540E+03   -0.18859E-02   -0.39384E-04 12870   0.183E-01    0.182E-01
DAV:  76    -0.848384660853E+03   -0.29683E-02   -0.11054E-03 14145   0.301E-01    0.269E-01
DAV:  77    -0.848385402886E+03   -0.74203E-03   -0.44533E-04 12315   0.855E-02    0.293E-01
DAV:  78    -0.848385583421E+03   -0.18053E-03   -0.33103E-05  9465   0.288E-02    0.312E-01
DAV:  79    -0.848385430240E+03    0.15318E-03   -0.63191E-06  6075   0.247E-02    0.309E-01
DAV:  80    -0.848384768643E+03    0.66160E-03   -0.49716E-05  8715   0.668E-02    0.293E-01
DAV:  81    -0.848386249515E+03   -0.14809E-02   -0.21071E-04 10005   0.146E-01    0.324E-01
DAV:  82    -0.848386846876E+03   -0.59736E-03   -0.92774E-05 11070   0.913E-02    0.243E-01
DAV:  83    -0.848388369536E+03   -0.15227E-02   -0.29888E-04 12480   0.151E-01    0.275E-01
DAV:  84    -0.848388228568E+03    0.14097E-03   -0.68417E-05 10380   0.357E-02    0.289E-01
DAV:  85    -0.848388940428E+03   -0.71186E-03   -0.56751E-05  8940   0.765E-02    0.280E-01
DAV:  86    -0.848388548812E+03    0.39162E-03   -0.16074E-05  7215   0.445E-02    0.293E-01
DAV:  87    -0.848389056859E+03   -0.50805E-03   -0.57486E-05  8835   0.759E-02    0.351E-01
DAV:  88    -0.848388681812E+03    0.37505E-03   -0.25118E-05  8340   0.599E-02    0.311E-01
DAV:  89    -0.848389578757E+03   -0.89695E-03   -0.80758E-05  9180   0.900E-02    0.317E-01
DAV:  90    -0.848391690647E+03   -0.21119E-02   -0.58631E-04 12795   0.215E-01    0.239E-01
DAV:  91    -0.848396009145E+03   -0.43185E-02   -0.25006E-03 14160   0.438E-01    0.189E-01
DAV:  92    -0.848395509683E+03    0.49946E-03   -0.52249E-04 13260   0.103E-01    0.215E-01
DAV:  93    -0.848396025467E+03   -0.51578E-03   -0.50270E-05  9240   0.638E-02    0.217E-01
DAV:  94    -0.848395972978E+03    0.52489E-04   -0.16364E-05  7500   0.179E-02    0.221E-01
DAV:  95    -0.848395762636E+03    0.21034E-03   -0.58828E-06  5970   0.235E-02    0.220E-01
DAV:  96    -0.848397512324E+03   -0.17497E-02   -0.37818E-04 11655   0.181E-01    0.246E-01
DAV:  97    -0.848398332211E+03   -0.81989E-03   -0.14354E-04 11775   0.956E-02    0.297E-01
DAV:  98    -0.848398469435E+03   -0.13722E-03   -0.49538E-05  9240   0.239E-02    0.311E-01
DAV:  99    -0.848398682226E+03   -0.21279E-03   -0.86876E-06  6330   0.260E-02    0.313E-01
DAV: 100    -0.848402203273E+03   -0.35210E-02   -0.19249E-03 13980   0.377E-01    0.352E-01
DAV: 101    -0.848401529003E+03    0.67427E-03   -0.18554E-04 12030   0.960E-02    0.375E-01
DAV: 102    -0.848401815185E+03   -0.28618E-03   -0.36197E-05  8595   0.539E-02    0.325E-01
DAV: 103    -0.848402662382E+03   -0.84720E-03   -0.13859E-04 10170   0.100E-01    0.316E-01
DAV: 104    -0.848403184411E+03   -0.52203E-03   -0.93932E-05  9780   0.645E-02    0.314E-01
DAV: 105    -0.848402892200E+03    0.29221E-03   -0.28175E-05  8910   0.438E-02    0.319E-01
DAV: 106    -0.848404634058E+03   -0.17419E-02   -0.58535E-04 12615   0.210E-01    0.351E-01
DAV: 107    -0.848404289173E+03    0.34489E-03   -0.67957E-05 10605   0.659E-02    0.383E-01
DAV: 108    -0.848405577379E+03   -0.12882E-02   -0.31432E-04 11940   0.162E-01    0.415E-01
DAV: 109    -0.848406303167E+03   -0.72579E-03   -0.15228E-04 12240   0.936E-02    0.389E-01
DAV: 110    -0.848408188567E+03   -0.18854E-02   -0.71348E-04 13260   0.228E-01    0.413E-01
DAV: 111    -0.848409416938E+03   -0.12284E-02   -0.55189E-04 13635   0.159E-01    0.410E-01
DAV: 112    -0.848403777082E+03    0.56399E-02   -0.61127E-03 13905   0.671E-01    0.434E-01
DAV: 113    -0.848404352190E+03   -0.57511E-03   -0.47622E-04 12975   0.821E-02    0.374E-01
DAV: 114    -0.848404179292E+03    0.17290E-03   -0.23363E-05  9390   0.321E-02    0.373E-01
DAV: 115    -0.848404195850E+03   -0.16557E-04   -0.48148E-06  6495   0.109E-02    0.370E-01
DAV: 116    -0.848403896434E+03    0.29942E-03   -0.17407E-05  6825   0.412E-02    0.389E-01
DAV: 117    -0.848401472934E+03    0.24235E-02   -0.93933E-04 13350   0.260E-01    0.334E-01
DAV: 118    -0.848401769439E+03   -0.29650E-03   -0.10034E-04 11025   0.498E-02    0.330E-01
DAV: 119    -0.848401836839E+03   -0.67400E-04   -0.11876E-05  6975   0.174E-02    0.349E-01
DAV: 120    -0.848401745154E+03    0.91685E-04   -0.29394E-06  5760   0.164E-02    0.355E-01
DAV: 121    -0.848402272799E+03   -0.52765E-03   -0.42985E-05  7965   0.621E-02    0.374E-01
DAV: 122    -0.848399198592E+03    0.30742E-02   -0.12448E-03 13230   0.318E-01    0.360E-01
DAV: 123    -0.848401260463E+03   -0.20619E-02   -0.57234E-04 12630   0.214E-01    0.360E-01
DAV: 124    -0.848402436174E+03   -0.11757E-02   -0.25401E-04 11925   0.134E-01    0.344E-01
DAV: 125    -0.848402521426E+03   -0.85252E-04   -0.65299E-05  9450   0.246E-02    0.351E-01
DAV: 126    -0.848402110850E+03    0.41058E-03   -0.28882E-05  7800   0.482E-02    0.360E-01
DAV: 127    -0.848402282581E+03   -0.17173E-03   -0.66714E-06  5940   0.280E-02    0.351E-01
DAV: 128    -0.848402908144E+03   -0.62556E-03   -0.59123E-05  8505   0.710E-02    0.365E-01
DAV: 129    -0.848402690799E+03    0.21735E-03   -0.86948E-06  6165   0.294E-02    0.361E-01
DAV: 130    -0.848402690632E+03    0.16676E-06   -0.51374E-06  5880   0.809E-03
   1 F= -.84840269E+03 E0= -.84840269E+03  d E =-.406749E-19  mag=    -0.0006
```

This is critic2's table, with the atoms in order of atomic number. Volumes are in bohr³, each of 0.14818 Å³. The last column has the valence electrons in each basin, and the columns cp, ncp and mult, which label the sites, aren't used. Nor are Pop and Lap, the sums of the whole density and its Laplacian, which the cusps spoil.

```
* Integrated atomic properties
# Integrable properties 1 to 4
# Id   cp   ncp   Name  Z   mult     Volume            Pop             Lap          electrons
  1    1    1      O    8   --   1.08946720E+02  9.42419320E+00 -1.10129431E+00  7.43128996E+00
  2    2    2      O    8   --   1.11727005E+02  9.55641179E+00 -2.45222138E+00  7.43550212E+00
  3    3    3      O    8   --   1.09427204E+02  9.40456826E+00  1.60810372E+00  7.43515101E+00
  4    4    4      O    8   --   1.06003528E+02  9.40415622E+00 -3.50514438E+00  7.43395200E+00
  5    5    5      O    8   --   9.26477268E+01  9.19978241E+00 -3.31411349E-01  7.22364928E+00
  6    6    6      O    8   --   9.36883287E+01  9.22632601E+00  1.98601038E-01  7.22268689E+00
  7    7    7      O    8   --   9.36273828E+01  9.22423858E+00  3.37190584E-01  7.21371194E+00
  8    8    8      O    8   --   9.45125620E+01  9.22979153E+00  1.59476979E+00  7.22473780E+00
  9    9    9      O    8   --   1.22747907E+02  9.17957304E+00 -5.86554640E+00  7.20013200E+00
  10   10   10     O    8   --   9.51922317E+01  9.30171940E+00  6.57985333E-01  7.22163759E+00
  11   11   11     O    8   --   9.58283538E+01  9.19512630E+00 -3.10551121E+00  7.22244591E+00
  12   12   12     O    8   --   1.17880065E+02  9.16481150E+00 -1.15118501E+00  7.19675950E+00
  13   13   13     O    8   --   1.28700638E+02  9.18926760E+00 -7.56871962E-01  7.17912105E+00
  14   14   14     O    8   --   1.23358836E+02  9.38043016E+00  2.31660275E-01  7.18471342E+00
  15   15   15     O    8   --   1.31493701E+02  9.23858043E+00  1.33985844E+00  7.17712217E+00
  16   16   16     O    8   --   1.31928074E+02  9.17493023E+00  7.50919090E+00  7.17421353E+00
  17   17   17     O    8   --   9.81312183E+01  9.17462446E+00  6.65814902E-01  7.20036527E+00
  18   18   18     O    8   --   9.92018774E+01  9.17663633E+00  9.41406629E-01  7.19273326E+00
  19   19   19     O    8   --   9.72125782E+01  9.22283322E+00  2.73919228E+00  7.19902411E+00
  20   20   20     O    8   --   9.61789984E+01  9.18767218E+00  2.23589086E+00  7.19790683E+00
  21   21   21     O    8   --   1.21850172E+02  9.20072616E+00 -5.43454405E-01  7.19283379E+00
  22   22   22     O    8   --   1.20240385E+02  9.30345103E+00  7.69888763E-02  7.19751335E+00
  23   23   23     O    8   --   9.23126776E+01  9.22110770E+00  9.89730029E-01  7.21695979E+00
  24   24   24     O    8   --   1.18635905E+02  9.23768419E+00 -3.77956683E-01  7.19797743E+00
  25   25   25     O    8   --   1.25290802E+02  9.16646602E+00 -5.23109899E-01  7.19191492E+00
  26   26   26     O    8   --   9.62389304E+01  9.20117674E+00 -5.19850847E-01  7.21946946E+00
  27   27   27     O    8   --   1.18964828E+02  9.31466242E+00 -2.04447474E-01  7.20459260E+00
  28   28   28     O    8   --   1.27148379E+02  9.25979524E+00 -3.53437083E-01  7.19365428E+00
  29   29   29     O    8   --   1.05230213E+02  9.37387720E+00 -4.05366572E+00  7.41455084E+00
  30   30   30     O    8   --   1.05504056E+02  9.37302954E+00 -1.36754042E+00  7.41229604E+00
  31   31   31     O    8   --   1.05643167E+02  9.39175666E+00  4.85044436E-01  7.41523431E+00
  32   32   32     O    8   --   1.05212861E+02  9.39739221E+00  4.83413479E-01  7.40883446E+00
  33   33   33     Se   34  --   1.19774673E+02  3.33219506E+01 -2.82639891E+00  4.02386512E+00
  34   34   34     Se   34  --   1.10679756E+02  3.59009031E+01 -8.21818651E+00  4.04164954E+00
  35   35   35     Se   34  --   1.17679507E+02  3.05444246E+01  2.13647577E-02  4.02154851E+00
  36   36   36     Se   34  --   1.23860662E+02  3.05065782E+01 -4.76025144E-02  4.02425372E+00
  37   37   37     Se   34  --   1.06874853E+02  3.04987328E+01 -1.27676731E+00  4.03817695E+00
  38   38   38     Se   34  --   1.16314553E+02  3.10037424E+01 -3.02344755E+00  4.02693199E+00
  39   39   39     Se   34  --   1.14608995E+02  3.10919494E+01 -1.81949355E+00  4.03369942E+00
  40   40   40     Se   34  --   1.14798409E+02  3.06677103E+01 -1.28938621E+00  4.03702734E+00
  41   41   41     Ba   56  --   1.67544904E+02  5.31424612E+01  1.61880051E+00  8.39974546E+00
  42   42   42     Ba   56  --   1.66745357E+02  5.22920371E+01  1.19691420E+00  8.39838279E+00
  43   43   43     Ba   56  --   1.69903681E+02  5.27465387E+01  7.42829734E-01  8.38861783E+00
  44   44   44     Ba   56  --   1.68203377E+02  7.34049061E+01  6.62156321E+00  8.39452244E+00
  45   45   45     Ba   56  --   1.64957901E+02  5.22522529E+01  3.52306394E-01  8.36006157E+00
  46   46   46     Ba   56  --   1.65034725E+02  5.24516005E+01 -2.66967001E-01  8.36048194E+00
  47   47   47     Ba   56  --   1.60342207E+02  5.31201963E+01  1.04383452E+00  8.41219164E+00
  48   48   48     Ba   56  --   1.59505506E+02  5.52913900E+01 -6.26420028E-01  8.41013818E+00
  49   49   49     Ba   56  --   1.60996863E+02  5.22550396E+01  2.08259001E-01  8.40201263E+00
  50   50   50     Ba   56  --   1.59694427E+02  5.29760681E+01  7.18690435E+00  8.40644147E+00
  51   51   51     Eu   63  --   1.01855839E+02  5.71165169E+01 -1.40353632E+00  1.48866018E+01
  52   52   52     Eu   63  --   1.00478136E+02  5.85032290E+01  2.36816471E+00  1.48991501E+01
  53   53   53     Eu   63  --   1.00212340E+02  5.82377387E+01 -2.30138815E-01  1.49030230E+01
  54   54   54     Eu   63  --   9.97021564E+01  5.80767278E+01  3.78521030E+00  1.48987902E+01
------------------------------------------------------------------------------------------------
  Sum                            6.46047614E+03  1.33209949E+03 -6.89834856E-11  4.08000001E+02
```

critic2 took 7.7 s, reading the grids included, with 16 threads (Intel(R) Xeon(R) Processor).

The basins hold 408.000 of the cell's 408 valence electrons, and fill 957.34 of its 957.34 Å³. An atom's charge is the valence count that the calculation gives it, less the electrons N in its basin. Its radius is that of a sphere of the basin's volume.

The moments are sums of VASP's spin density in soft-edged spheres round the atoms, as large as can be without overlapping (radii Eu 1.01 Å). They miss the spin between the spheres, so they can lie below VASP's projected moments.

| Site | Atoms | Fractional position | Valence | N | Charge (e) | Volume (Å³) | Radius (Å) | Moment in a sphere (μB) |
| --- | --- | --- | --- | --- | --- | --- | --- | --- |
| Ba1 | 1 | 0.175 0.403 0.672 | 10 | 8.400 | +1.600 | 24.83 | 1.81 | 0.00 |
| Ba2 | 1 | 0.847 0.904 0.321 | 10 | 8.398 | +1.602 | 24.71 | 1.81 | 0.00 |
| Ba3 | 1 | 0.172 0.887 0.680 | 10 | 8.389 | +1.611 | 25.18 | 1.82 | 0.00 |
| Ba4 | 1 | 0.874 0.382 0.317 | 10 | 8.395 | +1.605 | 24.93 | 1.81 | 0.00 |
| Ba5 | 1 | 0.511 0.379 0.993 | 10 | 8.360 | +1.640 | 24.44 | 1.80 | 0.00 |
| Ba6 | 1 | 0.518 0.879 0.000 | 10 | 8.361 | +1.639 | 24.46 | 1.80 | 0.00 |
| Ba7 | 1 | 0.685 0.383 0.655 | 10 | 8.412 | +1.588 | 23.76 | 1.78 | 0.00 |
| Ba8 | 1 | 0.334 0.882 0.338 | 10 | 8.410 | +1.590 | 23.64 | 1.78 | 0.00 |
| Ba9 | 1 | 0.673 0.872 0.663 | 10 | 8.402 | +1.598 | 23.86 | 1.79 | 0.00 |
| Ba10 | 1 | 0.335 0.367 0.331 | 10 | 8.406 | +1.594 | 23.66 | 1.78 | 0.00 |
| Eu1 | 1 | 0.512 0.628 0.493 | 17 | 14.887 | +2.113 | 15.09 | 1.53 | +5.90 |
| Eu2 | 1 | 0.506 0.130 0.497 | 17 | 14.899 | +2.101 | 14.89 | 1.53 | +5.91 |
| Eu3 | 1 | 0.011 0.631 0.496 | 17 | 14.903 | +2.097 | 14.85 | 1.52 | -5.91 |
| Eu4 | 1 | 0.004 0.127 0.501 | 17 | 14.899 | +2.101 | 14.77 | 1.52 | -5.91 |
| Se1 | 1 | 0.835 0.647 0.838 | 6 | 4.024 | +1.976 | 17.75 | 1.62 | 0.00 |
| Se2 | 1 | 0.680 0.152 0.166 | 6 | 4.042 | +1.958 | 16.40 | 1.58 | 0.00 |
| Se3 | 1 | 0.356 0.143 0.833 | 6 | 4.021 | +1.979 | 17.44 | 1.61 | 0.00 |
| Se4 | 1 | 0.180 0.649 0.158 | 6 | 4.024 | +1.976 | 18.35 | 1.64 | 0.00 |
| Se5 | 1 | 0.339 0.644 0.830 | 6 | 4.038 | +1.962 | 15.84 | 1.56 | 0.00 |
| Se6 | 1 | 0.189 0.143 0.154 | 6 | 4.027 | +1.973 | 17.24 | 1.60 | 0.00 |
| Se7 | 1 | 0.858 0.152 0.825 | 6 | 4.034 | +1.966 | 16.98 | 1.59 | 0.00 |
| Se8 | 1 | 0.670 0.649 0.177 | 6 | 4.037 | +1.963 | 17.01 | 1.60 | 0.00 |
| O1 | 1 | 0.970 0.881 0.492 | 6 | 7.431 | -1.431 | 16.14 | 1.57 | +0.04 |
| O2 | 1 | 0.462 0.382 0.505 | 6 | 7.436 | -1.436 | 16.56 | 1.58 | -0.03 |
| O3 | 1 | 0.552 0.873 0.487 | 6 | 7.435 | -1.435 | 16.22 | 1.57 | -0.03 |
| O4 | 1 | 0.043 0.373 0.501 | 6 | 7.434 | -1.434 | 15.71 | 1.55 | +0.04 |
| O5 | 1 | 0.106 0.123 0.299 | 6 | 7.224 | -1.224 | 13.73 | 1.49 | 0.00 |
| O6 | 1 | 0.467 0.618 0.693 | 6 | 7.223 | -1.223 | 13.88 | 1.49 | -0.01 |
| O7 | 1 | 0.518 0.611 0.301 | 6 | 7.214 | -1.214 | 13.87 | 1.49 | -0.01 |
| O8 | 1 | 0.846 0.108 0.694 | 6 | 7.225 | -1.225 | 14.01 | 1.50 | +0.01 |
| O9 | 1 | 0.644 0.336 0.160 | 6 | 7.200 | -1.200 | 18.19 | 1.63 | 0.00 |
| O10 | 1 | 0.900 0.611 0.695 | 6 | 7.222 | -1.222 | 14.11 | 1.50 | +0.01 |
| O11 | 1 | 0.131 0.592 0.297 | 6 | 7.222 | -1.222 | 14.20 | 1.50 | +0.01 |
| O12 | 1 | 0.371 0.329 0.815 | 6 | 7.197 | -1.197 | 17.47 | 1.61 | 0.00 |
| O13 | 1 | 0.060 0.151 0.790 | 6 | 7.179 | -1.179 | 19.07 | 1.66 | 0.00 |
| O14 | 1 | 0.829 0.639 0.222 | 6 | 7.185 | -1.185 | 18.28 | 1.63 | 0.00 |
| O15 | 1 | 0.163 0.639 0.807 | 6 | 7.177 | -1.177 | 19.49 | 1.67 | 0.00 |
| O16 | 1 | 0.856 0.145 0.188 | 6 | 7.174 | -1.174 | 19.55 | 1.67 | 0.00 |
| O17 | 1 | 0.520 0.114 0.871 | 6 | 7.200 | -1.200 | 14.54 | 1.51 | 0.00 |
| O18 | 1 | 0.382 0.621 0.109 | 6 | 7.193 | -1.193 | 14.70 | 1.52 | 0.00 |
| O19 | 1 | 0.634 0.620 0.871 | 6 | 7.199 | -1.199 | 14.41 | 1.51 | 0.00 |
| O20 | 1 | 0.385 0.110 0.137 | 6 | 7.198 | -1.198 | 14.25 | 1.50 | 0.00 |
| O21 | 1 | 0.176 0.834 0.177 | 6 | 7.193 | -1.193 | 18.06 | 1.63 | 0.00 |
| O22 | 1 | 0.368 0.827 0.844 | 6 | 7.197 | -1.197 | 17.82 | 1.62 | 0.00 |
| O23 | 1 | 0.553 0.115 0.301 | 6 | 7.217 | -1.217 | 13.68 | 1.48 | -0.01 |
| O24 | 1 | 0.812 0.334 0.830 | 6 | 7.198 | -1.198 | 17.58 | 1.61 | 0.00 |
| O25 | 1 | 0.195 0.330 0.148 | 6 | 7.192 | -1.192 | 18.57 | 1.64 | 0.00 |
| O26 | 1 | 0.425 0.087 0.694 | 6 | 7.220 | -1.220 | 14.26 | 1.50 | -0.01 |
| O27 | 1 | 0.642 0.834 0.172 | 6 | 7.205 | -1.205 | 17.63 | 1.61 | 0.00 |
| O28 | 1 | 0.837 0.834 0.834 | 6 | 7.194 | -1.194 | 18.84 | 1.65 | 0.00 |
| O29 | 1 | 0.760 0.170 0.480 | 6 | 7.415 | -1.415 | 15.59 | 1.55 | -0.01 |
| O30 | 1 | 0.255 0.086 0.504 | 6 | 7.412 | -1.412 | 15.63 | 1.55 | 0.00 |
| O31 | 1 | 0.245 0.674 0.520 | 6 | 7.415 | -1.415 | 15.65 | 1.55 | +0.01 |
| O32 | 1 | 0.768 0.583 0.490 | 6 | 7.409 | -1.409 | 15.59 | 1.55 | +0.01 |

For an error bar the charges were found again in r²SCAN+U with lighter settings: 500 eV, a 1×1×1 mesh, a grid of 108×108×150 points and no rVV10.

```
* Integrated atomic properties
# Integrable properties 1 to 4
# Id   cp   ncp   Name  Z   mult     Volume            Pop             Lap          electrons
  1    1    1      O    8   --   1.08983628E+02  9.43359432E+00  2.10755452E-01  7.43902569E+00
  2    2    2      O    8   --   1.11658147E+02  9.45018325E+00 -2.96030063E-01  7.44219032E+00
  3    3    3      O    8   --   1.09380629E+02  9.45290141E+00  8.60312605E+00  7.44170538E+00
  4    4    4      O    8   --   1.06099148E+02  9.42232169E+00  1.11166877E+00  7.44100791E+00
  5    5    5      O    8   --   9.27584430E+01  9.20480742E+00  4.19341262E-01  7.22347748E+00
  6    6    6      O    8   --   9.39384530E+01  9.22330884E+00  1.25534571E-01  7.22299556E+00
  7    7    7      O    8   --   9.37803288E+01  9.49438461E+00 -6.66485848E+00  7.21272310E+00
  8    8    8      O    8   --   9.46658021E+01  9.18576226E+00  1.62554022E+00  7.22398086E+00
  9    9    9      O    8   --   1.21995029E+02  9.18547933E+00  3.25073224E+00  7.19697336E+00
  10   10   10     O    8   --   9.54001021E+01  9.28150880E+00  2.67739036E-01  7.22124243E+00
  11   11   11     O    8   --   9.58953858E+01  9.27501441E+00 -1.26962954E-01  7.22193445E+00
  12   12   12     O    8   --   1.16876760E+02  9.15417849E+00 -2.98028893E+00  7.19152768E+00
  13   13   13     O    8   --   1.29702594E+02  9.10176800E+00 -3.89445553E-01  7.18346836E+00
  14   14   14     O    8   --   1.23941942E+02  9.18179985E+00 -1.48837075E-01  7.18754699E+00
  15   15   15     O    8   --   1.32294954E+02  9.22255544E+00  1.29511227E+00  7.18321873E+00
  16   16   16     O    8   --   1.32965776E+02  9.12291920E+00  1.31045157E+00  7.17836386E+00
  17   17   17     O    8   --   9.82094409E+01  9.19641843E+00 -6.37584713E-01  7.20358045E+00
  18   18   18     O    8   --   9.93626969E+01  9.18207998E+00  7.83755372E-01  7.19551829E+00
  19   19   19     O    8   --   9.74271787E+01  9.17877318E+00  1.33168541E+00  7.20427474E+00
  20   20   20     O    8   --   9.63941193E+01  9.15871961E+00  1.81779408E+00  7.20256370E+00
  21   21   21     O    8   --   1.20635404E+02  9.23257398E+00 -2.01397817E-01  7.18828021E+00
  22   22   22     O    8   --   1.19529755E+02  9.12861304E+00  1.11151537E+00  7.19293188E+00
  23   23   23     O    8   --   9.25252565E+01  9.16937237E+00 -9.58897726E-01  7.21600179E+00
  24   24   24     O    8   --   1.17524415E+02  9.20559013E+00  5.06738020E-01  7.19358954E+00
  25   25   25     O    8   --   1.24116687E+02  9.20241498E+00 -5.41015518E-03  7.18476849E+00
  26   26   26     O    8   --   9.63767749E+01  9.26160776E+00  2.15439634E-01  7.21824063E+00
  27   27   27     O    8   --   1.18255770E+02  9.26466272E+00  1.76446878E+01  7.20213935E+00
  28   28   28     O    8   --   1.26102253E+02  9.20528773E+00 -4.44070964E+00  7.19145408E+00
  29   29   29     O    8   --   1.05404302E+02  9.47367324E+00  1.28178407E+00  7.42203773E+00
  30   30   30     O    8   --   1.05709853E+02  9.32989005E+00 -5.44700384E-01  7.42016782E+00
  31   31   31     O    8   --   1.05779943E+02  9.41286853E+00 -6.46078691E+00  7.41965302E+00
  32   32   32     O    8   --   1.05380644E+02  9.42415301E+00 -3.19333833E+00  7.41312675E+00
  33   33   33     Se   34  --   1.20150709E+02  3.22090865E+01 -2.27327092E-01  4.02353104E+00
  34   34   34     Se   34  --   1.10596723E+02  3.04269091E+01 -2.11689681E+00  4.04258728E+00
  35   35   35     Se   34  --   1.18197688E+02  3.03702955E+01  5.91427171E-01  4.02588830E+00
  36   36   36     Se   34  --   1.24187761E+02  3.06908223E+01 -4.12426040E-01  4.02917663E+00
  37   37   37     Se   34  --   1.07075405E+02  3.03475145E+01 -1.01665932E+00  4.04098117E+00
  38   38   38     Se   34  --   1.16552655E+02  3.03711327E+01 -7.54399954E-01  4.03338570E+00
  39   39   39     Se   34  --   1.14704063E+02  3.03719683E+01 -1.08846608E+00  4.03677340E+00
  40   40   40     Se   34  --   1.14720065E+02  3.06261682E+01 -3.56956613E-01  4.03746251E+00
  41   41   41     Ba   56  --   1.67172325E+02  5.21482695E+01 -1.81345132E+00  8.39928710E+00
  42   42   42     Ba   56  --   1.66432973E+02  5.13866498E+01  4.43695348E-01  8.39827067E+00
  43   43   43     Ba   56  --   1.69635934E+02  5.30082250E+01 -1.69061561E+00  8.38692928E+00
  44   44   44     Ba   56  --   1.68018661E+02  5.08451699E+01  1.36543612E+00  8.39350632E+00
  45   45   45     Ba   56  --   1.65013909E+02  6.77549305E+01  1.47708049E+00  8.35944802E+00
  46   46   46     Ba   56  --   1.65116501E+02  1.12380308E+02 -9.55119578E+00  8.36012804E+00
  47   47   47     Ba   56  --   1.60369926E+02  5.37401833E+01  2.41039749E-01  8.41183193E+00
  48   48   48     Ba   56  --   1.59527310E+02  5.39390810E+01 -1.24846697E+01  8.40983909E+00
  49   49   49     Ba   56  --   1.61080436E+02  5.15146373E+01 -1.27738360E+00  8.40287101E+00
  50   50   50     Ba   56  --   1.59821693E+02  5.18106609E+01 -2.75770689E-01  8.40779626E+00
  51   51   51     Eu   63  --   1.01486087E+02  6.25108252E+01  1.12797993E+01  1.48699311E+01
  52   52   52     Eu   63  --   1.00070679E+02  5.78651355E+01  8.41568993E-01  1.48821418E+01
  53   53   53     Eu   63  --   9.98396154E+01  5.81128688E+01  2.70774750E+00  1.48888290E+01
  54   54   54     Eu   63  --   9.93313578E+01  5.70029479E+01 -1.91164334E+00  1.48793357E+01
  55    --   --    ??   --  --   3.22145236E-01  1.37532660E-04 -5.28485584E-03  1.37744441E-04
  56    --   --    ??   --  --   6.17706184E-01  7.77488508E-05 -6.16486596E-03  7.79423320E-05
  57    --   --    ??   --  --   6.66820203E-01  7.56461276E-05  5.18259233E-01  7.63155251E-05
  58    --   --    ??   --  --   6.95372356E-01  6.99094388E-05 -3.40894628E-01  7.03955871E-05
------------------------------------------------------------------------------------------------
  Sum                            6.46047614E+03  1.37585334E+03 -9.76406178E-11  4.08000004E+02
```

critic2 took 5.0 s, reading the grids included, with 16 threads (AMD EPYC).

The error bar is the size of the change in each element's mean. It covers the settings, but neither the functional nor the choice of how to divide space.

| Element | First run (e) | Lighter settings (e) | ± |
| --- | --- | --- | --- |
| Ba | +1.607 | +1.607 | 0.000 |
| Eu | +2.103 | +2.120 | 0.017 |
| Se | +1.969 | +1.966 | 0.003 |
| O | -1.257 | -1.259 | 0.001 |

Hirshfeld's rule divides space otherwise. It shares the density at each point among the atoms in proportion to their free, neutral densities, and usually gives smaller charges. Here it was applied to the smooth valence density of the first run.

```
* Integrated atomic properties
# Integrable properties 1 to 4
# Id   cp   ncp   Name  Z   mult     Volume            Pop             Lap          electrons
  1    1    1      O    8   --   6.05871016E+01  8.45710881E+00 -2.61310466E+00  6.46465911E+00
  2    2    2      O    8   --   6.11751411E+01  8.59080014E+00 -2.60773164E+00  6.47024347E+00
  3    3    3      O    8   --   6.09834630E+01  8.43612352E+00 -2.60611531E+00  6.46721307E+00
  4    4    4      O    8   --   6.01493291E+01  8.43170199E+00 -2.63670065E+00  6.46206763E+00
  5    5    5      O    8   --   5.68604927E+01  8.23907439E+00 -2.61203105E+00  6.24991352E+00
  6    6    6      O    8   --   5.70649549E+01  8.27695003E+00 -2.59389401E+00  6.26026171E+00
  7    7    7      O    8   --   5.72937309E+01  8.29095690E+00 -2.54568341E+00  6.26669690E+00
  8    8    8      O    8   --   5.72517720E+01  8.28514987E+00 -2.56262734E+00  6.26667252E+00
  9    9    9      O    8   --   6.78187795E+01  8.28965899E+00 -2.31397711E+00  6.29492191E+00
  10   10   10     O    8   --   5.75622777E+01  8.34352145E+00 -2.59308737E+00  6.25000019E+00
  11   11   11     O    8   --   5.76983278E+01  8.24430887E+00 -2.57934574E+00  6.25848659E+00
  12   12   12     O    8   --   6.64435196E+01  8.26714336E+00 -2.34193388E+00  6.28363509E+00
  13   13   13     O    8   --   7.03886674E+01  8.32385920E+00 -2.26671405E+00  6.29757080E+00
  14   14   14     O    8   --   6.83446074E+01  8.50267513E+00 -2.32412707E+00  6.29098663E+00
  15   15   15     O    8   --   7.16714685E+01  8.37938464E+00 -2.25834641E+00  6.30162868E+00
  16   16   16     O    8   --   7.17683607E+01  8.31490020E+00 -2.24133354E+00  6.29777314E+00
  17   17   17     O    8   --   6.13809703E+01  8.27674186E+00 -2.39097655E+00  6.28759098E+00
  18   18   18     O    8   --   6.19955959E+01  8.28775292E+00 -2.37200843E+00  6.28871828E+00
  19   19   19     O    8   --   6.09006895E+01  8.32247131E+00 -2.41048254E+00  6.28376526E+00
  20   20   20     O    8   --   6.07158587E+01  8.28332666E+00 -2.41887565E+00  6.27862698E+00
  21   21   21     O    8   --   6.75062733E+01  8.30658345E+00 -2.32525043E+00  6.28285817E+00
  22   22   22     O    8   --   6.72026621E+01  8.41375479E+00 -2.33436778E+00  6.29235619E+00
  23   23   23     O    8   --   5.65844520E+01  8.27722338E+00 -2.56992159E+00  6.25974396E+00
  24   24   24     O    8   --   6.65844676E+01  8.34595178E+00 -2.33766124E+00  6.29079387E+00
  25   25   25     O    8   --   6.92328507E+01  8.27990083E+00 -2.29564729E+00  6.28969499E+00
  26   26   26     O    8   --   5.77388908E+01  8.25073287E+00 -2.56503511E+00  6.25545560E+00
  27   27   27     O    8   --   6.60883995E+01  8.41807599E+00 -2.36983551E+00  6.29285297E+00
  28   28   28     O    8   --   6.94276621E+01  8.37281952E+00 -2.30718721E+00  6.29127886E+00
  29   29   29     O    8   --   5.99620098E+01  8.42229727E+00 -2.59997182E+00  6.46333094E+00
  30   30   30     O    8   --   5.98366207E+01  8.42677122E+00 -2.59032255E+00  6.46629835E+00
  31   31   31     O    8   --   6.02451766E+01  8.44298158E+00 -2.59229348E+00  6.46689214E+00
  32   32   32     O    8   --   5.99466993E+01  8.45742747E+00 -2.58332493E+00  6.46911683E+00
  33   33   33     Se   34  --   1.52574069E+02  3.47377830E+01  2.80178719E+00  5.50257398E+00
  34   34   34     Se   34  --   1.48686745E+02  3.73024146E+01  2.74664046E+00  5.50717683E+00
  35   35   35     Se   34  --   1.50365423E+02  3.19595764E+01  2.78609140E+00  5.49930632E+00
  36   36   36     Se   34  --   1.56316336E+02  3.19166578E+01  2.78330067E+00  5.49608784E+00
  37   37   37     Se   34  --   1.46973915E+02  3.19027800E+01  2.79197111E+00  5.50627421E+00
  38   38   38     Se   34  --   1.50006354E+02  3.24173587E+01  2.78759949E+00  5.50401063E+00
  39   39   39     Se   34  --   1.53374933E+02  3.24986033E+01  2.77977713E+00  5.50319234E+00
  40   40   40     Se   34  --   1.51304356E+02  3.20650301E+01  2.77115408E+00  5.49756597E+00
  41   41   41     Ba   56  --   2.66034667E+02  5.43535559E+01  4.05313311E+00  9.60154032E+00
  42   42   42     Ba   56  --   2.66796593E+02  5.35081628E+01  4.08203419E+00  9.60513559E+00
  43   43   43     Ba   56  --   2.69967894E+02  5.39524026E+01  4.03603074E+00  9.58411589E+00
  44   44   44     Ba   56  --   2.68058439E+02  7.46135827E+01  4.05564611E+00  9.59350720E+00
  45   45   45     Ba   56  --   2.86346707E+02  5.35646873E+01  4.39409207E+00  9.64997473E+00
  46   46   46     Ba   56  --   2.86280714E+02  5.37666995E+01  4.40405410E+00  9.65325296E+00
  47   47   47     Ba   56  --   2.24784287E+02  5.43264830E+01  4.07109826E+00  9.61176235E+00
  48   48   48     Ba   56  --   2.23490268E+02  5.65001467E+01  4.09093202E+00  9.61183255E+00
  49   49   49     Ba   56  --   2.26331741E+02  5.34592935E+01  4.06371663E+00  9.59838565E+00
  50   50   50     Ba   56  --   2.24678568E+02  5.41832747E+01  4.08535605E+00  9.60567671E+00
  51   51   51     Eu   63  --   1.76635365E+02  5.85859157E+01  3.82108382E+00  1.63458814E+01
  52   52   52     Eu   63  --   1.75896292E+02  5.99731890E+01  3.79687294E+00  1.63594035E+01
  53   53   53     Eu   63  --   1.74492147E+02  5.97050281E+01  3.77864845E+00  1.63605705E+01
  54   54   54     Eu   63  --   1.72669050E+02  5.95487366E+01  3.77889534E+00  1.63606677E+01
------------------------------------------------------------------------------------------------
  Sum                            6.46047614E+03  1.33209949E+03  2.39460896E-10  4.08000001E+02
```

critic2 took 17.9 s, reading the grids included, with 16 threads (Intel(R) Xeon(R) Processor).

| Element | Valence | Mean N | Hirshfeld charge (e) | Bader charge (e) |
| --- | --- | --- | --- | --- |
| Ba | 10 | 9.612 | +0.388 | +1.607 |
| Eu | 17 | 16.357 | +0.643 | +2.103 |
| Se | 6 | 5.502 | +0.498 | +1.969 |
| O | 6 | 6.326 | -0.326 | -1.257 |

The nominal charges are oxidation states that were assumed with the composition, and not calculated, so they need not be this structure's. Against them the mean Bader charges are Ba +1.61 for +2 (80%), Eu +2.10 for +3 (70%), Se +1.97 for +4 (49%) and O -1.26 for -2 (63%).

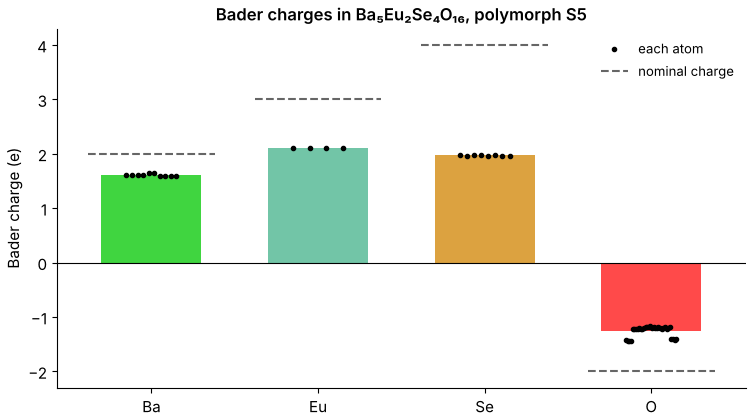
The Bader charge of each atom (dots) and each element's mean (bars), with the assumed nominal charges (dashed).

Neighbours are pairs with no third atom in the sphere that they span, and within 1.2 times either atom's nearest distance, with each distance scaled by the two covalent radii. A contact with under a fifth of the density of the densest one between the same elements is left out, as is one whose line dips twice. Along each pair's straight line the density of all electrons was interpolated, and its least value found. That lies close to the bond critical point of an unbent bond. It is low where closed shells touch, and higher where electrons are shared. Its place divides the distance into two radii.

| Pair | Distance (Å) | In the cell | Least density (e/Å³) | First radius (Å) | Second radius (Å) |
| --- | --- | --- | --- | --- | --- |
| Se2–O16 | 1.685 | 1 | 1.484 | 0.81 | 0.88 |
| Se5–O15 | 1.689 | 1 | 1.474 | 0.81 | 0.88 |
| Se7–O13 | 1.690 | 1 | 1.471 | 0.81 | 0.88 |
| Se8–O14 | 1.690 | 1 | 1.470 | 0.81 | 0.88 |
| Se4–O21 | 1.697 | 1 | 1.454 | 0.81 | 0.88 |
| Se6–O25 | 1.700 | 1 | 1.445 | 0.82 | 0.88 |
| Se7–O24 | 1.702 | 1 | 1.436 | 0.82 | 0.89 |
| Se3–O12 | 1.703 | 1 | 1.437 | 0.82 | 0.89 |
| Se5–O22 | 1.703 | 1 | 1.434 | 0.82 | 0.89 |
| Se1–O28 | 1.704 | 1 | 1.435 | 0.82 | 0.89 |
| Se2–O9 | 1.706 | 1 | 1.424 | 0.82 | 0.89 |
| Se4–O18 | 1.706 | 1 | 1.421 | 0.82 | 0.89 |
| Se6–O20 | 1.708 | 1 | 1.418 | 0.82 | 0.89 |
| Se3–O17 | 1.709 | 1 | 1.413 | 0.82 | 0.89 |
| Se8–O27 | 1.709 | 1 | 1.418 | 0.82 | 0.89 |
| Se1–O19 | 1.710 | 1 | 1.410 | 0.82 | 0.89 |
| Se3–O26 | 1.723 | 1 | 1.362 | 0.83 | 0.90 |
| Se8–O7 | 1.723 | 1 | 1.369 | 0.83 | 0.90 |
| Se1–O10 | 1.724 | 1 | 1.358 | 0.83 | 0.90 |
| Se2–O23 | 1.728 | 1 | 1.353 | 0.83 | 0.90 |
| Se7–O8 | 1.730 | 1 | 1.347 | 0.83 | 0.90 |
| Se4–O11 | 1.733 | 1 | 1.336 | 0.83 | 0.90 |
| Se5–O6 | 1.734 | 1 | 1.336 | 0.83 | 0.90 |
| Se6–O5 | 1.734 | 1 | 1.332 | 0.83 | 0.90 |
| Eu2–O29 | 2.217 | 1 | 0.558 | 1.18 | 1.04 |
| Eu3–O32 | 2.225 | 1 | 0.550 | 1.18 | 1.05 |
| Eu3–O31 | 2.230 | 1 | 0.544 | 1.18 | 1.05 |
| Eu2–O30 | 2.238 | 1 | 0.533 | 1.19 | 1.05 |
| Eu1–O3 | 2.251 | 1 | 0.522 | 1.22 | 1.04 |
| Eu4–O4 | 2.260 | 1 | 0.508 | 1.20 | 1.06 |
| Eu4–O1 | 2.267 | 1 | 0.502 | 1.20 | 1.07 |
| Eu4–O30 | 2.272 | 1 | 0.493 | 1.20 | 1.07 |
| Eu1–O2 | 2.277 | 1 | 0.493 | 1.23 | 1.05 |
| Eu1–O32 | 2.303 | 1 | 0.459 | 1.22 | 1.08 |
| Eu3–O1 | 2.308 | 1 | 0.456 | 1.22 | 1.08 |
| Eu4–O29 | 2.311 | 1 | 0.454 | 1.22 | 1.09 |
| Eu2–O2 | 2.319 | 1 | 0.447 | 1.23 | 1.09 |
| Eu1–O31 | 2.320 | 1 | 0.443 | 1.23 | 1.09 |
| Eu3–O4 | 2.367 | 1 | 0.401 | 1.25 | 1.11 |
| Eu3–O10 | 2.367 | 1 | 0.346 | 1.28 | 1.09 |
| Eu2–O23 | 2.368 | 1 | 0.354 | 1.28 | 1.09 |
| Eu4–O8 | 2.369 | 1 | 0.361 | 1.28 | 1.09 |
| Eu2–O26 | 2.371 | 1 | 0.348 | 1.28 | 1.09 |
| Eu2–O3 | 2.373 | 1 | 0.398 | 1.26 | 1.12 |
| Eu3–O11 | 2.393 | 1 | 0.332 | 1.29 | 1.10 |
| Eu4–O5 | 2.396 | 1 | 0.322 | 1.29 | 1.10 |
| Eu1–O7 | 2.397 | 1 | 0.341 | 1.27 | 1.13 |
| Eu1–O6 | 2.416 | 1 | 0.315 | 1.30 | 1.11 |
| Ba7–O32 | 2.671 | 1 | 0.242 | 1.44 | 1.23 |
| Ba5–O18 | 2.673 | 1 | 0.224 | 1.44 | 1.23 |
| Ba6–O17 | 2.678 | 1 | 0.225 | 1.45 | 1.23 |
| Ba5–O19 | 2.687 | 1 | 0.219 | 1.45 | 1.24 |
| Ba10–O7 | 2.700 | 1 | 0.209 | 1.46 | 1.24 |
| Ba8–O30 | 2.703 | 1 | 0.227 | 1.46 | 1.24 |
| Ba3–O31 | 2.712 | 1 | 0.220 | 1.46 | 1.25 |
| Ba1–O2 | 2.713 | 1 | 0.220 | 1.47 | 1.25 |
| Ba1–O15 | 2.718 | 1 | 0.207 | 1.47 | 1.25 |
| Ba4–O14 | 2.718 | 1 | 0.203 | 1.47 | 1.25 |
| Ba6–O20 | 2.721 | 1 | 0.205 | 1.47 | 1.25 |
| Ba2–O1 | 2.727 | 1 | 0.214 | 1.47 | 1.25 |
| Ba1–O13 | 2.730 | 1 | 0.201 | 1.47 | 1.26 |
| Ba4–O16 | 2.735 | 1 | 0.201 | 1.48 | 1.26 |
| Ba2–O16 | 2.739 | 1 | 0.197 | 1.48 | 1.26 |
| Ba9–O8 | 2.739 | 1 | 0.194 | 1.48 | 1.26 |
| Ba2–O14 | 2.741 | 1 | 0.196 | 1.48 | 1.26 |
| Ba4–O29 | 2.749 | 1 | 0.204 | 1.48 | 1.26 |
| Ba3–O15 | 2.750 | 1 | 0.197 | 1.49 | 1.26 |
| Ba4–O32 | 2.753 | 1 | 0.204 | 1.49 | 1.27 |
| Ba10–O4 | 2.755 | 1 | 0.204 | 1.49 | 1.27 |
| Ba6–O22 | 2.758 | 1 | 0.191 | 1.49 | 1.27 |
| Ba3–O30 | 2.762 | 1 | 0.200 | 1.49 | 1.27 |
| Ba6–O27 | 2.762 | 1 | 0.193 | 1.49 | 1.27 |
| Ba9–O3 | 2.762 | 1 | 0.203 | 1.49 | 1.27 |
| Ba5–O9 | 2.766 | 1 | 0.189 | 1.49 | 1.27 |
| Ba2–O3 | 2.768 | 1 | 0.197 | 1.49 | 1.27 |
| Ba10–O2 | 2.775 | 1 | 0.197 | 1.50 | 1.28 |
| Ba3–O13 | 2.782 | 1 | 0.182 | 1.50 | 1.28 |
| Ba6–O18 | 2.782 | 1 | 0.181 | 1.50 | 1.28 |
| Ba1–O4 | 2.789 | 1 | 0.190 | 1.51 | 1.28 |
| Ba9–O1 | 2.791 | 1 | 0.190 | 1.51 | 1.28 |
| Ba8–O23 | 2.804 | 1 | 0.169 | 1.51 | 1.29 |
| Ba5–O24 | 2.808 | 1 | 0.173 | 1.52 | 1.29 |
| Ba7–O6 | 2.821 | 1 | 0.164 | 1.52 | 1.30 |
| Ba7–O24 | 2.827 | 1 | 0.165 | 1.53 | 1.30 |
| Ba7–O29 | 2.835 | 1 | 0.175 | 1.53 | 1.30 |
| Ba6–O19 | 2.848 | 1 | 0.159 | 1.54 | 1.31 |
| Ba5–O17 | 2.852 | 1 | 0.159 | 1.54 | 1.31 |
| Ba8–O21 | 2.861 | 1 | 0.156 | 1.54 | 1.32 |
| Ba8–O31 | 2.863 | 1 | 0.166 | 1.55 | 1.32 |
| Ba10–O11 | 2.865 | 1 | 0.150 | 1.55 | 1.32 |
| Ba8–O27 | 2.866 | 1 | 0.152 | 1.55 | 1.32 |
| Ba5–O25 | 2.867 | 1 | 0.153 | 1.55 | 1.32 |
| Ba9–O26 | 2.869 | 1 | 0.148 | 1.55 | 1.32 |
| Ba10–O9 | 2.878 | 1 | 0.150 | 1.55 | 1.32 |
| Ba7–O12 | 2.884 | 1 | 0.148 | 1.56 | 1.33 |
| Ba9–O6 | 2.895 | 1 | 0.145 | 1.56 | 1.33 |
| Ba8–O7 | 2.907 | 1 | 0.139 | 1.57 | 1.34 |
| Ba9–O22 | 2.918 | 1 | 0.138 | 1.58 | 1.34 |
| Ba4–O11 | 2.920 | 1 | 0.138 | 1.58 | 1.34 |
| Ba6–O28 | 2.930 | 1 | 0.135 | 1.58 | 1.35 |
| Ba10–O23 | 2.935 | 1 | 0.133 | 1.58 | 1.35 |
| Ba3–O26 | 2.939 | 1 | 0.130 | 1.59 | 1.35 |
| Ba2–O21 | 2.940 | 1 | 0.131 | 1.59 | 1.35 |
| Ba5–O12 | 2.944 | 1 | 0.133 | 1.59 | 1.35 |
| Ba1–O12 | 2.966 | 1 | 0.123 | 1.60 | 1.36 |
| Ba4–O25 | 2.969 | 1 | 0.123 | 1.60 | 1.37 |
| Ba7–O10 | 2.976 | 1 | 0.119 | 1.61 | 1.37 |
| Ba2–O5 | 2.978 | 1 | 0.121 | 1.61 | 1.37 |
| Ba3–O28 | 2.989 | 1 | 0.118 | 1.61 | 1.37 |
| Ba10–O25 | 2.991 | 1 | 0.123 | 1.62 | 1.38 |
| Ba9–O28 | 2.993 | 1 | 0.122 | 1.62 | 1.38 |
| Ba7–O8 | 3.000 | 1 | 0.116 | 1.62 | 1.38 |
| Ba5–O20 | 3.029 | 1 | 0.111 | 1.64 | 1.39 |
| Ba1–O10 | 3.030 | 1 | 0.109 | 1.64 | 1.39 |
| Ba1–O31 | 3.060 | 1 | 0.115 | 1.62 | 1.44 |
| Ba2–O29 | 3.065 | 1 | 0.114 | 1.62 | 1.44 |
| Ba2–O27 | 3.091 | 1 | 0.096 | 1.67 | 1.42 |
| Ba4–O5 | 3.095 | 1 | 0.098 | 1.67 | 1.42 |
| Ba7–O4 | 3.118 | 1 | 0.104 | 1.65 | 1.47 |
| Ba8–O3 | 3.119 | 1 | 0.103 | 1.65 | 1.47 |
| Ba8–O5 | 3.130 | 1 | 0.089 | 1.69 | 1.44 |
| Ba10–O5 | 3.131 | 1 | 0.093 | 1.69 | 1.44 |
| Ba4–O4 | 3.154 | 1 | 0.097 | 1.67 | 1.48 |
| Ba7–O2 | 3.160 | 1 | 0.096 | 1.67 | 1.49 |
| Ba3–O22 | 3.163 | 1 | 0.084 | 1.68 | 1.49 |
| Ba8–O1 | 3.165 | 1 | 0.096 | 1.68 | 1.49 |
| Ba8–O20 | 3.188 | 1 | 0.079 | 1.72 | 1.47 |
| Ba1–O24 | 3.228 | 1 | 0.074 | 1.74 | 1.48 |
| Ba5–Se5 | 3.800 | 1 | 0.045 | 1.86 | 1.94 |
| Ba6–Ba9 | 3.988 | 1 | 0.030 | 1.99 | 1.99 |

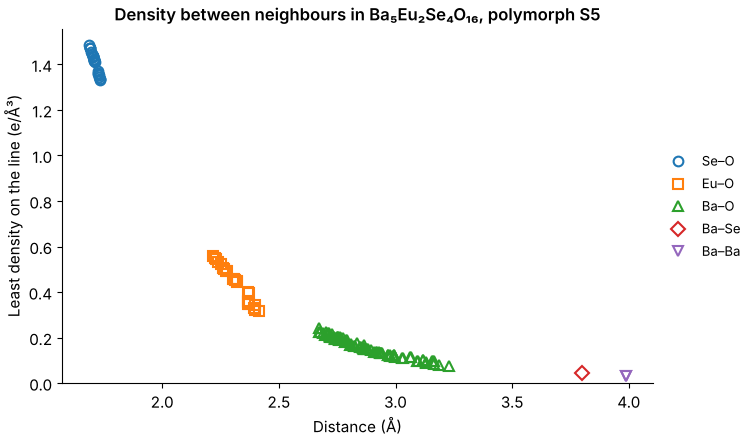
The least electron density on the straight line between each pair of neighbours, against their distance.

This is the density in e/Å³ along the densest contact of each pair of elements, against the share of the way from the first atom to the second.

| Share | Se–O, 1.69 Å | Eu–O, 2.22 Å | Ba–O, 2.67 Å | Ba–Se, 3.80 Å | Ba–Ba, 3.99 Å |
| --- | --- | --- | --- | --- | --- |
| 0.15 | 77.9 | 51 | 26.9 | 5.61 | 4.53 |
| 0.20 | 34 | 14.2 | 7.61 | 1.98 | 1.73 |
| 0.25 | 13.1 | 5.4 | 2.92 | 1.01 | 0.843 |
| 0.30 | 5.27 | 3.13 | 1.67 | 0.471 | 0.371 |
| 0.35 | 2.62 | 1.98 | 1.04 | 0.207 | 0.155 |
| 0.40 | 1.76 | 1.23 | 0.628 | 0.0927 | 0.0684 |
| 0.45 | 1.51 | 0.792 | 0.387 | 0.0518 | 0.0376 |
| 0.50 | 1.5 | 0.592 | 0.269 | 0.0457 | 0.0304 |
| 0.55 | 1.64 | 0.566 | 0.244 | 0.0631 | 0.0389 |
| 0.60 | 1.93 | 0.689 | 0.301 | 0.11 | 0.0719 |
| 0.65 | 2.38 | 0.99 | 0.455 | 0.206 | 0.162 |
| 0.70 | 3.05 | 1.55 | 0.771 | 0.389 | 0.382 |
| 0.75 | 3.98 | 2.48 | 1.4 | 0.715 | 0.855 |
| 0.80 | 5.1 | 3.96 | 2.55 | 1.27 | 1.73 |
| 0.85 | 6.94 | 5.98 | 4.48 | 3.12 | 4.51 |

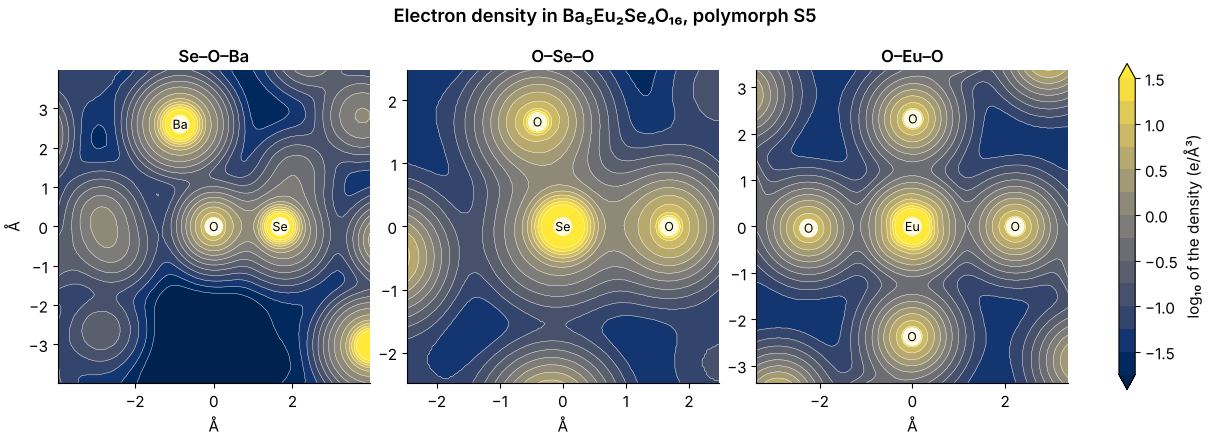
The density of all electrons in planes through Se–O–Ba, O–Se–O and O–Eu–O, with contours a quarter of a decade apart. Atoms within 0.35 Å of a plane are labelled.

The electron localisation function, ELF, is near 1 where electrons pair, 0.5 in a uniform gas, and near 0 between closed shells. It was found from the smooth valence orbitals, as the mean of the two spins', on a grid of 54×54×80 points, so it is only qualitative near a nucleus, and means nothing inside the cores. These are its values along the same lines.

| Share | Se–O | Eu–O | Ba–O | Ba–Se | Ba–Ba |
| --- | --- | --- | --- | --- | --- |
| 0.25 | 0.61 | 0.77 | 0.87 | 0.90 | 0.88 |
| 0.30 | 0.67 | 0.75 | 0.89 | 0.82 | 0.76 |
| 0.35 | 0.71 | 0.68 | 0.86 | 0.56 | 0.41 |
| 0.40 | 0.74 | 0.53 | 0.72 | 0.15 | 0.09 |
| 0.45 | 0.75 | 0.33 | 0.41 | 0.03 | 0.02 |
| 0.50 | 0.76 | 0.18 | 0.15 | 0.03 | 0.01 |
| 0.55 | 0.77 | 0.20 | 0.12 | 0.15 | 0.02 |
| 0.60 | 0.78 | 0.43 | 0.27 | 0.63 | 0.12 |
| 0.65 | 0.77 | 0.68 | 0.56 | 0.91 | 0.48 |
| 0.70 | 0.74 | 0.81 | 0.75 | 0.97 | 0.79 |
| 0.75 | 0.66 | 0.85 | 0.82 | 0.98 | 0.89 |

| Pair | Mean ELF where the density is least |
| --- | --- |
| Se–O | 0.75 |
| Eu–O | 0.14 |
| Ba–O | 0.07 |
| Ba–Se | 0.02 |
| Ba–Ba | 0.01 |

Its maxima above 0.6 that lie over 0.45 Å from every nucleus mark bonding pairs, lone pairs, or the closed outer shell of an anion or a cation. One this close to a heavy atom can lie inside its core. In a void with almost no density the function is unreliable. Those over 0.5 Å beyond the nearest atom's covalent radius aren't listed. This is the highest beside each site.

| Nearest site | ELF | Fractional position | Distance (Å) | Next nearest | Its distance (Å) |
| --- | --- | --- | --- | --- | --- |
| Se4 | 0.98 | 0.130 0.611 0.112 | 0.91 | O18 | 2.23 |
| Se6 | 0.98 | 0.148 0.093 0.112 | 0.86 | O20 | 2.23 |
| Se2 | 0.98 | 0.667 0.093 0.112 | 0.89 | O16 | 2.24 |
| Se3 | 0.98 | 0.259 0.111 0.875 | 0.89 | O12 | 2.23 |
| Se5 | 0.98 | 0.352 0.593 0.888 | 0.90 | O22 | 2.20 |
| Se7 | 0.98 | 0.796 0.093 0.888 | 0.96 | O24 | 2.30 |
| Se8 | 0.98 | 0.685 0.593 0.112 | 0.93 | O14 | 2.21 |
| Se1 | 0.98 | 0.889 0.593 0.875 | 0.92 | O10 | 2.24 |
| Ba5 | 0.92 | 0.574 0.444 0.000 | 0.84 | O19 | 2.21 |
| Ba6 | 0.92 | 0.574 0.944 0.012 | 0.83 | O20 | 2.40 |
| Ba1 | 0.92 | 0.204 0.315 0.650 | 0.86 | O13 | 2.33 |
| Ba2 | 0.92 | 0.833 0.833 0.362 | 0.82 | O1 | 2.37 |
| Ba3 | 0.92 | 0.148 0.907 0.750 | 0.85 | O13 | 2.35 |
| Ba10 | 0.92 | 0.315 0.444 0.375 | 0.87 | O7 | 2.30 |
| Ba8 | 0.92 | 0.407 0.889 0.362 | 0.81 | O3 | 2.35 |
| Ba9 | 0.92 | 0.685 0.944 0.625 | 0.80 | O8 | 2.42 |
| Ba7 | 0.91 | 0.630 0.389 0.612 | 0.84 | O2 | 2.33 |
| Ba4 | 0.91 | 0.907 0.407 0.250 | 0.83 | O14 | 2.29 |
| O25 | 0.88 | 0.148 0.352 0.125 | 0.61 | Se6 | 1.99 |
| O28 | 0.88 | 0.889 0.852 0.850 | 0.58 | Se1 | 1.94 |
| O12 | 0.88 | 0.315 0.352 0.800 | 0.62 | Se3 | 2.00 |
| O15 | 0.88 | 0.111 0.630 0.850 | 0.59 | Se5 | 1.96 |
| O21 | 0.88 | 0.111 0.852 0.175 | 0.61 | Se4 | 1.94 |
| O16 | 0.88 | 0.907 0.111 0.150 | 0.62 | Se2 | 2.00 |
| O13 | 0.88 | 0.074 0.111 0.825 | 0.62 | Se7 | 1.95 |
| O8 | 0.88 | 0.778 0.093 0.700 | 0.60 | Se7 | 2.00 |
| O23 | 0.88 | 0.500 0.074 0.300 | 0.60 | Se2 | 2.02 |
| O7 | 0.88 | 0.463 0.593 0.288 | 0.59 | Se8 | 1.96 |
| O14 | 0.88 | 0.870 0.593 0.200 | 0.57 | Se8 | 1.97 |
| O27 | 0.88 | 0.648 0.852 0.125 | 0.59 | Se8 | 1.99 |
| O9 | 0.88 | 0.667 0.352 0.112 | 0.59 | Se2 | 1.95 |
| O17 | 0.88 | 0.574 0.148 0.838 | 0.61 | Se3 | 1.96 |
| O20 | 0.88 | 0.407 0.056 0.112 | 0.58 | Se6 | 2.00 |
| O18 | 0.88 | 0.389 0.574 0.075 | 0.59 | Se4 | 1.92 |
| O24 | 0.88 | 0.870 0.370 0.800 | 0.62 | Se7 | 2.01 |
| O6 | 0.88 | 0.519 0.574 0.688 | 0.60 | Se5 | 2.06 |
| O19 | 0.88 | 0.611 0.667 0.850 | 0.57 | Se1 | 1.95 |
| O22 | 0.88 | 0.333 0.852 0.812 | 0.62 | Se5 | 1.91 |
| O5 | 0.88 | 0.056 0.074 0.312 | 0.61 | Se6 | 2.05 |
| O26 | 0.87 | 0.389 0.037 0.688 | 0.57 | Se3 | 2.00 |
| O11 | 0.87 | 0.093 0.537 0.300 | 0.60 | Se4 | 1.97 |
| O10 | 0.87 | 0.944 0.556 0.688 | 0.63 | Se1 | 1.99 |
| O2 | 0.85 | 0.444 0.444 0.512 | 0.59 | Eu1 | 1.76 |
| O3 | 0.85 | 0.593 0.926 0.488 | 0.60 | Eu2 | 2.00 |
| O31 | 0.85 | 0.296 0.685 0.538 | 0.58 | Eu1 | 1.88 |
| O1 | 0.85 | 0.963 0.944 0.488 | 0.58 | Eu4 | 1.72 |
| O32 | 0.85 | 0.704 0.574 0.488 | 0.59 | Eu1 | 1.75 |
| O30 | 0.85 | 0.315 0.056 0.500 | 0.59 | Eu2 | 1.82 |
| O29 | 0.85 | 0.833 0.167 0.462 | 0.62 | Eu4 | 1.78 |
| O4 | 0.85 | 0.074 0.426 0.512 | 0.60 | Eu3 | 1.98 |
| Eu3 | 0.84 | 0.056 0.685 0.500 | 0.64 | O31 | 1.78 |
| Eu4 | 0.84 | 0.963 0.185 0.500 | 0.65 | O4 | 1.85 |
| Eu2 | 0.84 | 0.426 0.148 0.525 | 0.70 | O30 | 1.72 |
| Eu1 | 0.84 | 0.463 0.685 0.500 | 0.67 | O3 | 1.87 |

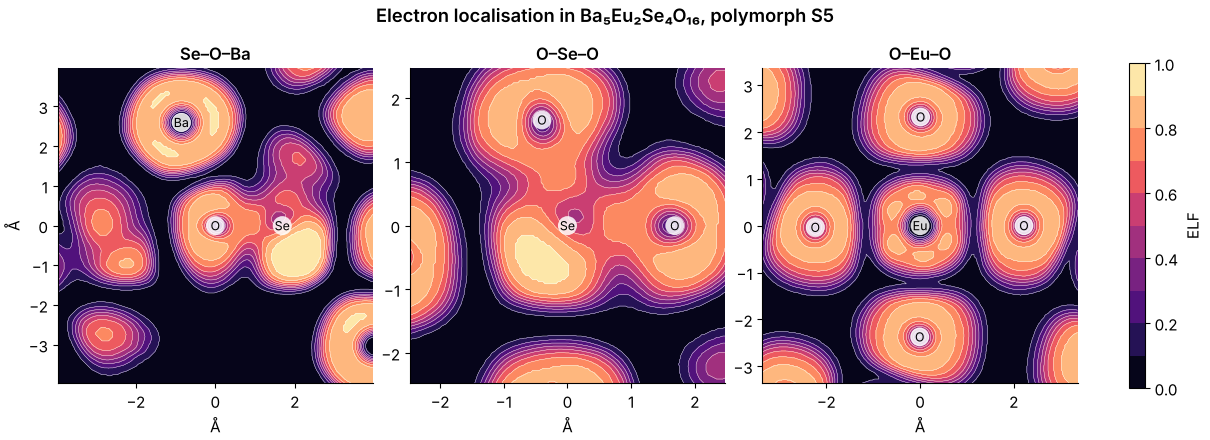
The electron localisation function of the valence electrons in planes through Se–O–Ba, O–Se–O and O–Eu–O. Atoms within 0.35 Å of a plane are labelled, and values inside their cores mean nothing. Any specks or ragged edges where the density is low are numerical noise.

VASP averages an electron's electrostatic energy in the smooth density over a small sphere round each nucleus. Between atoms of one element, a lower energy tends to bind the core electrons more tightly. It isn't a core level, which also feels exchange and correlation, and the true shape of the atom's own shells inside its sphere. So calculated core levels can split by more or less. These are VASP's values in eV, with the atoms in order of atomic number.

```
 average (electrostatic) potential at core
       1-117.9277       2-117.8209       3-117.7722       4-117.8881       5-120.1808
       6-120.0052       7-120.0525       8-120.0406       9-119.8724      10-120.1615
      11-120.1631      12-119.9147      13-119.7782      14-119.8513      15-119.7532
      16-119.7931      17-119.9353      18-119.9605      19-119.9390      20-119.9326
      21-119.8789      22-119.8294      23-120.0318      24-119.8341      25-119.8729
      26-120.1966      27-119.8668      28-119.8521      29-117.9227      30-117.9422
      31-117.8656      32-117.8737      33 -61.0585      34 -61.0447      35 -61.1033
      36 -61.0870      37 -61.0012      38 -61.0943      39 -61.0302      40 -61.0724
      41 -87.2184      42 -87.1780      43 -87.3847      44 -87.2848      45 -87.5993
      46 -87.5517      47 -87.2577      48 -87.2922      49 -87.3972      50 -87.3378
      51 -94.8538      52 -94.7024      53 -94.7547      54 -94.8104
```

| Site | Energy at the core (eV) | Below the element's mean (eV) | Madelung potential of the Bader charges (V) | Of the nominal charges (V) |
| --- | --- | --- | --- | --- |
| Ba1 | -87.218 | -0.13 | -14.76 | -20.62 |
| Ba2 | -87.178 | -0.17 | -14.83 | -20.71 |
| Ba3 | -87.385 | +0.03 | -14.64 | -20.31 |
| Ba4 | -87.285 | -0.07 | -14.75 | -20.60 |
| Ba5 | -87.599 | +0.25 | -11.88 | -13.15 |
| Ba6 | -87.552 | +0.20 | -11.94 | -13.27 |
| Ba7 | -87.258 | -0.09 | -15.18 | -22.15 |
| Ba8 | -87.292 | -0.06 | -15.19 | -22.16 |
| Ba9 | -87.397 | +0.05 | -15.12 | -21.95 |
| Ba10 | -87.338 | -0.01 | -15.11 | -21.95 |
| Eu1 | -94.854 | +0.07 | -23.20 | -36.21 |
| Eu2 | -94.702 | -0.08 | -23.19 | -36.38 |
| Eu3 | -94.755 | -0.03 | -23.05 | -36.32 |
| Eu4 | -94.810 | +0.03 | -22.98 | -36.14 |
| Se1 | -61.059 | 0.00 | -22.19 | -40.39 |
| Se2 | -61.045 | -0.02 | -22.06 | -40.47 |
| Se3 | -61.103 | +0.04 | -22.21 | -40.36 |
| Se4 | -61.087 | +0.03 | -22.19 | -40.31 |
| Se5 | -61.001 | -0.06 | -22.24 | -40.73 |
| Se6 | -61.094 | +0.03 | -22.07 | -40.23 |
| Se7 | -61.030 | -0.03 | -22.12 | -40.41 |
| Se8 | -61.072 | +0.01 | -22.18 | -40.62 |
| O1 | -117.928 | -1.50 | +12.73 | +14.36 |
| O2 | -117.821 | -1.61 | +12.59 | +14.20 |
| O3 | -117.772 | -1.66 | +12.40 | +13.86 |
| O4 | -117.888 | -1.54 | +12.65 | +14.16 |
| O5 | -120.181 | +0.75 | +12.85 | +21.22 |
| O6 | -120.005 | +0.58 | +12.63 | +20.91 |
| O7 | -120.052 | +0.62 | +12.64 | +21.21 |
| O8 | -120.041 | +0.61 | +12.89 | +21.39 |
| O9 | -119.872 | +0.44 | +14.11 | +26.35 |
| O10 | -120.162 | +0.73 | +12.77 | +21.27 |
| O11 | -120.163 | +0.73 | +12.85 | +21.33 |
| O12 | -119.915 | +0.49 | +13.86 | +25.70 |
| O13 | -119.778 | +0.35 | +13.62 | +25.84 |
| O14 | -119.851 | +0.42 | +13.49 | +25.28 |
| O15 | -119.753 | +0.32 | +13.74 | +26.33 |
| O16 | -119.793 | +0.36 | +13.66 | +26.22 |
| O17 | -119.935 | +0.51 | +14.54 | +26.77 |
| O18 | -119.960 | +0.53 | +14.46 | +26.88 |
| O19 | -119.939 | +0.51 | +14.42 | +26.52 |
| O20 | -119.933 | +0.50 | +14.38 | +26.46 |
| O21 | -119.879 | +0.45 | +13.67 | +25.59 |
| O22 | -119.829 | +0.40 | +13.83 | +25.92 |
| O23 | -120.032 | +0.60 | +12.64 | +21.12 |
| O24 | -119.834 | +0.41 | +13.92 | +25.99 |
| O25 | -119.873 | +0.44 | +13.96 | +26.23 |
| O26 | -120.197 | +0.77 | +12.81 | +21.37 |
| O27 | -119.867 | +0.44 | +14.10 | +26.04 |
| O28 | -119.852 | +0.42 | +13.99 | +26.15 |
| O29 | -117.923 | -1.51 | +12.55 | +14.30 |
| O30 | -117.942 | -1.49 | +12.60 | +14.37 |
| O31 | -117.866 | -1.56 | +12.44 | +14.12 |
| O32 | -117.874 | -1.55 | +12.40 | +14.12 |

The Madelung potentials are Ewald sums over point charges at the other nuclei. A higher one binds electrons more tightly, but it leaves out the atom's own charge and the shapes of its neighbours, so it need not follow small shifts. Their energy, E = ½ Σ qV, is -12.11 eV per atom with the Bader charges and -32.65 with the nominal ones.

## Thermal expansion and heat capacity of polymorph S5

The phonons here are calculated in the learned interatomic potential that was used for the structure search.

A harmonic crystal doesn't expand. A real one does because its frequencies change with strain, so that straining it can lower the phonons' free energy at the cost of some elastic energy. Two routes are taken. The first expands to first order about the static structure, which gives every direction. The second finds the least of the free energy over several volumes, which also gives the bulk modulus against temperature, but it keeps the static shape of the cell at each volume. Neither includes the change of frequency that the phonons' own amplitudes bring.

### Polymorph S5

The structure (P1, 54 atoms) was taken from DFT and relaxed again in the learned potential, since phonons need a structure at rest in the forces that are used. Its volume went from 17.729 to 17.697 Å³ per atom, a change of −0.2%, and the furthest that an atom moved within the cell was 0.060 Å. The conventional cell is then a = 8.877, b = 9.091 and c = 12.581 Å, with α = 90.1°, β = 70.3° and γ = 90.1°.

The force constants come from moving each of the 54 atoms of the primitive cell by ±0.02 Å along three axes, in a supercell of 2430 atoms whose shortest repeat is 37.1 Å. On a mesh of 8×8×6 wave vectors, which avoids Γ, the frequencies reach 25.58 THz and average 8.84 THz. The lowest is 0.20 THz, so none is imaginary.

The mesh's modes are spread as follows, per atom of the crystal. Each mode is divided among the elements by their shares of its kinetic energy.

| Frequency (THz) | All | O | Se | Ba | Eu |
| --- | --- | --- | --- | --- | --- |
| 0.00 to 0.85 | 0.0137 | 0.0024 | 0.0026 | 0.0063 | 0.0024 |
| 0.85 to 1.71 | 0.1528 | 0.0286 | 0.0224 | 0.0900 | 0.0117 |
| 1.71 to 2.56 | 0.2952 | 0.0470 | 0.0352 | 0.1903 | 0.0228 |
| 2.56 to 3.41 | 0.3058 | 0.0734 | 0.0678 | 0.1237 | 0.0409 |
| 3.41 to 4.26 | 0.2707 | 0.0961 | 0.0740 | 0.0632 | 0.0374 |
| 4.26 to 5.12 | 0.2713 | 0.1282 | 0.0540 | 0.0489 | 0.0402 |
| 5.12 to 5.97 | 0.1941 | 0.1206 | 0.0278 | 0.0161 | 0.0296 |
| 5.97 to 6.82 | 0.1910 | 0.1477 | 0.0155 | 0.0098 | 0.0180 |
| 6.82 to 7.68 | 0.1225 | 0.0999 | 0.0122 | 0.0030 | 0.0074 |
| 7.68 to 8.53 | 0.0608 | 0.0511 | 0.0056 | 0.0010 | 0.0030 |
| 8.53 to 9.38 | 0.0437 | 0.0376 | 0.0017 | 0.0009 | 0.0034 |
| 9.38 to 10.23 | 0.0315 | 0.0287 | 0.0009 | 0.0004 | 0.0015 |
| 10.23 to 11.09 | 0.0443 | 0.0401 | 0.0036 | 0.0002 | 0.0004 |
| 11.09 to 11.94 | 0.2256 | 0.2051 | 0.0188 | 0.0005 | 0.0012 |
| 11.94 to 12.79 | 0.1122 | 0.1050 | 0.0060 | 0.0003 | 0.0009 |
| 12.79 to 13.64 | 0.0754 | 0.0605 | 0.0146 | 0.0002 | 0.0002 |
| 13.64 to 14.50 | 0.0767 | 0.0628 | 0.0134 | 0.0003 | 0.0002 |
| 14.50 to 15.35 | 0.0093 | 0.0087 | 0.0003 | 0.0001 | 0.0002 |
| 15.35 to 16.20 | 0.0185 | 0.0178 | 0.0003 | 0.0001 | 0.0003 |
| 16.20 to 17.06 | 0.0230 | 0.0223 | 0.0003 | 0.0001 | 0.0002 |
| 17.06 to 17.91 | 0.0176 | 0.0171 | 0.0003 | 0.0000 | 0.0001 |
| 21.32 to 22.17 | 0.0745 | 0.0620 | 0.0124 | 0.0000 | 0.0000 |
| 22.17 to 23.03 | 0.1222 | 0.1017 | 0.0204 | 0.0001 | 0.0000 |
| 23.03 to 23.88 | 0.0974 | 0.0803 | 0.0170 | 0.0001 | 0.0000 |
| 23.88 to 24.73 | 0.0200 | 0.0177 | 0.0022 | 0.0000 | 0.0000 |
| 24.73 to 25.58 | 0.1304 | 0.1152 | 0.0151 | 0.0000 | 0.0000 |

#### Heat capacity and entropy

With x = hν/kT, a mode adds k·x²eˣ/(eˣ − 1)² to the heat capacity, k[x/(eˣ − 1) − ln(1 − e⁻ˣ)] to the entropy, and hν/2 + kT ln(1 − e⁻ˣ) to the free energy. These are averaged over the mesh, and given per atom. The mean square frequency is 129.68 THz², which corresponds to a Debye temperature of (h/k)·√(5⟨ν²⟩/3) = 706 K.

| T (K) | Free energy (meV) | Energy (meV) | Entropy (k) | Cv (k) | Cv (J/(g K)) |
| --- | --- | --- | --- | --- | --- |
| 0 | 54.82 | 54.82 | 0.0000 | 0.0000 | 0.0000 |
| 30 | 54.72 | 55.09 | 0.1438 | 0.3333 | 0.0479 |
| 40 | 54.55 | 55.47 | 0.2676 | 0.5370 | 0.0772 |
| 50 | 54.26 | 56.02 | 0.4085 | 0.7299 | 0.1049 |
| 75 | 52.97 | 58.04 | 0.7838 | 1.1281 | 0.1621 |
| 100 | 50.89 | 60.80 | 1.1508 | 1.4236 | 0.2046 |
| 125 | 48.03 | 64.12 | 1.4939 | 1.6513 | 0.2373 |
| 150 | 44.47 | 67.88 | 1.8117 | 1.8331 | 0.2634 |
| 200 | 35.41 | 76.41 | 2.3789 | 2.1073 | 0.3028 |
| 250 | 24.07 | 85.93 | 2.8714 | 2.3037 | 0.3310 |
| 300 | 10.75 | 96.19 | 3.3048 | 2.4481 | 0.3517 |
| 350 | −4.34 | 106.98 | 3.6907 | 2.5559 | 0.3672 |
| 400 | −21.00 | 118.17 | 4.0375 | 2.6372 | 0.3789 |
| 450 | −39.08 | 129.68 | 4.3519 | 2.6994 | 0.3879 |
| 500 | −58.46 | 141.42 | 4.6389 | 2.7477 | 0.3948 |
| 600 | −100.68 | 165.41 | 5.1464 | 2.8161 | 0.4046 |
| 700 | −146.96 | 189.88 | 5.5841 | 2.8607 | 0.4110 |
| 800 | −196.77 | 214.67 | 5.9682 | 2.8912 | 0.4154 |
| 900 | −249.70 | 239.69 | 6.3100 | 2.9128 | 0.4185 |
| 1000 | −305.42 | 264.86 | 6.6178 | 2.9286 | 0.4208 |

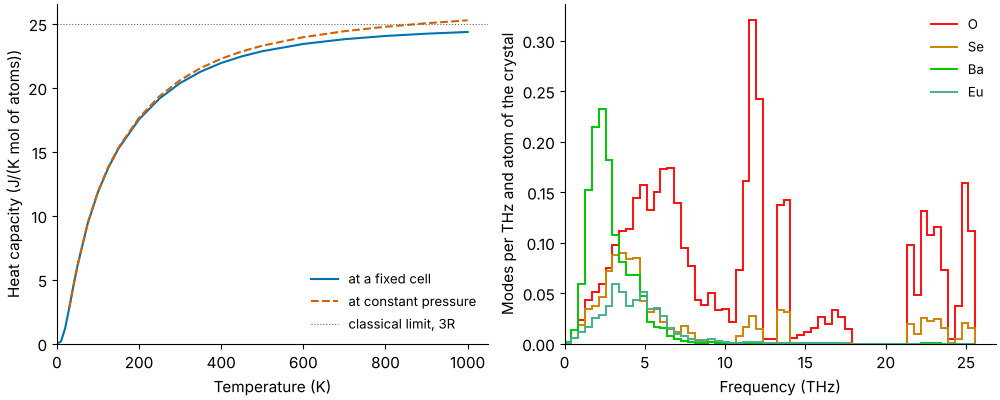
The lattice's heat capacity in S5 (left), and the density of the phonons from which it comes, divided among the elements by their shares of each mode's kinetic energy (right).

#### Stiffness

The cell was strained by ±0.6% in each of the six Voigt directions, with shears as engineering strains, and its atoms were relaxed each time. x, y and z are the Cartesian axes in which the conventional cell's unit vectors are a = (−1.000, 0.000, 0.000), b = (0.002, 1.000, 0.000), c = (−0.338, −0.001, −0.941). Stresses are in GPa, and positive in tension.

| Strain | xx | yy | zz | yz | xz | xy | Energy (meV/atom) | Largest shift (Å) |
| --- | --- | --- | --- | --- | --- | --- | --- | --- |
| +xx | 0.603 | 0.229 | 0.125 | 0.007 | −0.013 | −0.013 | 0.202 | 0.024 |
| −xx | −0.639 | −0.237 | −0.134 | −0.005 | 0.013 | 0.014 | 0.210 | 0.022 |
| +yy | 0.230 | 0.605 | 0.076 | 0.002 | −0.006 | −0.004 | 0.203 | 0.039 |
| −yy | −0.234 | −0.631 | −0.074 | −0.002 | 0.006 | 0.001 | 0.209 | 0.037 |
| +zz | 0.125 | 0.075 | 0.347 | −0.005 | −0.016 | −0.014 | 0.116 | 0.028 |
| −zz | −0.134 | −0.077 | −0.355 | 0.006 | 0.015 | 0.014 | 0.118 | 0.029 |
| +yz | 0.004 | 0.002 | −0.005 | 0.109 | −0.012 | −0.022 | 0.037 | 0.023 |
| −yz | −0.008 | −0.004 | 0.006 | −0.107 | 0.014 | 0.023 | 0.036 | 0.025 |
| +xz | −0.014 | −0.007 | −0.017 | −0.013 | 0.123 | 0.001 | 0.042 | 0.018 |
| −xz | 0.012 | 0.005 | 0.015 | 0.015 | −0.123 | −0.001 | 0.042 | 0.017 |
| +xy | −0.013 | −0.002 | −0.014 | −0.023 | 0.001 | 0.221 | 0.073 | 0.024 |
| −xy | 0.013 | 0.004 | 0.015 | 0.023 | −0.001 | −0.223 | 0.074 | 0.021 |

Each column of the stiffness is the difference between two such stresses over 0.012. So C₁₁ = (0.603 − (−0.639))/0.012 = 103.5 GPa. Making the matrix symmetric and giving it the relaxed structure's symmetry changes no entry by more than 0.1 GPa.

| C (GPa) | xx | yy | zz | yz | xz | xy |
| --- | --- | --- | --- | --- | --- | --- |
| xx | 103.5 | 38.8 | 21.6 | 1.0 | −2.2 | −2.2 |
| yy | 38.8 | 103.0 | 12.6 | 0.4 | −1.0 | −0.5 |
| zz | 21.6 | 12.6 | 58.5 | −0.9 | −2.6 | −2.4 |
| yz | 1.0 | 0.4 | −0.9 | 18.0 | −2.3 | −3.8 |
| xz | −2.2 | −1.0 | −2.6 | −2.3 | 20.6 | 0.2 |
| xy | −2.2 | −0.5 | −2.4 | −3.8 | 0.2 | 37.0 |

Its least eigenvalue is 16.1 GPa, so it resists every strain. Its inverse is the compliance S, and one over the sum of S's upper left nine entries is the static bulk modulus under even pressure, 40.0 GPa.

#### Grüneisen parameters

The force constants were calculated again in each of the twelve strained cells. A mode with eigenvector e and angular frequency ω then has γᵢ = −⟨e|∂D/∂εᵢ|e⟩/(2ω²) = −∂ln ω/∂εᵢ, where D is the dynamical matrix, and its volume parameter is the mean of γ along x, y and z. The optical modes at Γ are these. Modes within 0.005 THz share their mean. No separate long-range electric term is added to the phonons, so the splitting of longitudinal from transverse optical modes is missing at Γ and rough near it.

| Mode | THz | Mostly | γ xx | γ yy | γ zz | γ volume |
| --- | --- | --- | --- | --- | --- | --- |
| 4 | 0.77 | Ba 44% | 6.75 | 13.26 | −2.41 | 5.87 |
| 5 | 1.39 | Ba 55% | 3.45 | 2.84 | 0.87 | 2.39 |
| 6 | 1.41 | Ba 48% | 2.76 | 0.81 | 0.64 | 1.41 |
| 7 | 1.46 | Ba 72% | 4.83 | 0.55 | 1.87 | 2.42 |
| 8 | 1.56 | Ba 59% | 2.49 | 0.69 | 0.25 | 1.15 |
| 9 | 1.62 | Ba 68% | 2.38 | 0.97 | −0.11 | 1.08 |
| 10 | 1.70 | Ba 56% | 2.41 | 0.25 | −0.83 | 0.61 |
| 11 | 1.84 | Ba 76% | 2.40 | 0.92 | 0.10 | 1.14 |
| 12 | 1.88 | Ba 70% | 0.64 | 0.46 | −0.69 | 0.14 |
| 13 | 1.91 | Ba 70% | 0.63 | 0.98 | 0.87 | 0.83 |
| 14 | 1.95 | Ba 60% | 1.14 | 0.28 | −0.43 | 0.33 |
| 15 | 2.02 | Ba 81% | 1.13 | 0.76 | 0.58 | 0.83 |
| 16 | 2.06 | Ba 62% | 0.87 | 0.81 | 0.91 | 0.86 |
| 17 | 2.13 | Ba 73% | 1.63 | 1.94 | 1.01 | 1.52 |
| 18 | 2.18 | Ba 64% | 2.14 | 2.91 | 0.71 | 1.92 |
| 19 | 2.21 | Ba 70% | 1.57 | 0.63 | 0.42 | 0.87 |
| 20 | 2.34 | Ba 58% | 1.23 | 1.15 | 1.29 | 1.22 |
| 21 | 2.36 | Ba 61% | 1.51 | 1.29 | 0.45 | 1.08 |
| 22 | 2.42 | Ba 61% | 2.48 | 1.81 | 0.58 | 1.62 |
| 23 | 2.43 | Ba 71% | 1.44 | 0.25 | 0.83 | 0.84 |
| 24 | 2.45 | Ba 70% | 1.22 | 2.03 | 0.96 | 1.40 |
| 25 | 2.47 | Ba 58% | 1.30 | 0.74 | 0.76 | 0.93 |
| 26 | 2.54 | Ba 50% | 1.39 | 0.87 | 0.67 | 0.98 |
| 27 | 2.63 | Eu 30% | 0.87 | 0.43 | 0.10 | 0.46 |
| 28 | 2.67 | Ba 49% | 3.40 | 1.44 | 2.15 | 2.33 |
| 29 | 2.74 | Ba 58% | 2.70 | 1.57 | 1.51 | 1.93 |
| 30 | 2.80 | Ba 41% | 1.82 | 1.93 | 1.40 | 1.71 |
| 31 | 2.81 | Se 31% | 1.24 | 1.00 | 0.53 | 0.92 |
| 32 | 2.85 | Ba 62% | 1.46 | 0.68 | 0.36 | 0.83 |
| 33 | 2.91 | Ba 43% | 1.21 | 0.90 | 0.95 | 1.02 |
| 34 | 2.95 | Ba 31% | 1.94 | 1.52 | 1.68 | 1.71 |
| 35 | 3.01 | Ba 49% | 1.52 | 1.44 | 1.12 | 1.36 |
| 36 | 3.05 | Ba 43% | 1.20 | 0.73 | 0.89 | 0.94 |
| 37 | 3.08 | O 36% | 2.36 | 1.25 | 1.10 | 1.57 |
| 38 | 3.13 | O 35% | 1.78 | 1.06 | 1.23 | 1.36 |
| 39 | 3.27 | Ba 39% | 1.15 | 1.27 | 0.31 | 0.91 |
| 40 | 3.31 | Ba 33% | 1.52 | 0.71 | 0.68 | 0.97 |
| 41 | 3.35 | Eu 54% | 0.75 | 0.87 | 0.48 | 0.70 |
| 42 | 3.37 | Eu 53% | 1.19 | 0.93 | 0.84 | 0.99 |
| 43 | 3.37 | Ba 73% | 1.19 | 0.93 | 0.84 | 0.99 |
| 44 | 3.41 | Eu 31% | 1.33 | 1.05 | 0.64 | 1.01 |
| 45 | 3.50 | Ba 37% | 1.39 | 1.44 | 0.49 | 1.11 |
| 46 | 3.53 | Ba 39% | 1.53 | 0.83 | 0.52 | 0.96 |
| 47 | 3.58 | O 40% | 1.57 | 0.97 | 0.64 | 1.06 |
| 48 | 3.66 | O 35% | 1.16 | 0.83 | 0.29 | 0.76 |
| 49 | 3.75 | O 35% | 2.43 | 1.40 | 0.90 | 1.58 |
| 50 | 3.77 | O 35% | 1.93 | 1.42 | 1.06 | 1.47 |
| 51 | 3.83 | O 40% | 1.55 | 0.89 | 0.01 | 0.82 |
| 52 | 3.92 | Ba 41% | 2.25 | 0.83 | 0.75 | 1.27 |
| 53 | 3.96 | O 57% | 2.83 | 1.33 | 0.49 | 1.55 |
| 54 | 4.02 | O 41% | 1.44 | 1.54 | 0.61 | 1.20 |
| 55 | 4.10 | O 42% | 1.81 | 2.14 | 0.87 | 1.60 |
| 56 | 4.24 | O 46% | 2.06 | 1.81 | 0.92 | 1.60 |
| 57 | 4.31 | O 48% | 1.39 | 1.99 | 0.45 | 1.28 |
| 58 | 4.34 | O 43% | 1.75 | 2.51 | 0.84 | 1.70 |
| 59 | 4.37 | O 43% | 1.64 | 2.55 | 0.82 | 1.67 |
| 60 | 4.45 | Se 45% | 1.46 | 2.34 | 0.07 | 1.29 |
| 61 | 4.49 | O 48% | 1.30 | 1.89 | 0.78 | 1.32 |
| 62 | 4.52 | O 58% | 1.89 | 1.93 | 1.46 | 1.76 |
| 63 | 4.57 | O 46% | 1.28 | 1.57 | 0.47 | 1.11 |
| 64 | 4.63 | O 50% | 1.50 | 1.31 | 0.91 | 1.24 |
| 65 | 4.70 | O 40% | 1.59 | 1.38 | 0.57 | 1.18 |
| 66 | 4.77 | O 59% | 1.16 | 1.10 | 0.89 | 1.05 |
| 67 | 4.85 | O 66% | 1.38 | 0.68 | 0.31 | 0.79 |
| 68 | 4.92 | O 56% | 1.67 | 1.62 | 1.38 | 1.56 |
| 69 | 5.01 | O 64% | 1.59 | 1.28 | 1.07 | 1.31 |
| 70 | 5.07 | O 45% | 1.02 | 1.88 | 0.98 | 1.29 |
| 71 | 5.17 | O 41% | 1.46 | 1.24 | 0.76 | 1.15 |
| 72 | 5.28 | O 65% | 1.59 | 1.02 | 0.70 | 1.10 |
| 73 | 5.42 | O 62% | 1.49 | 0.82 | 1.09 | 1.13 |
| 74 | 5.45 | O 63% | 1.20 | 1.55 | 1.11 | 1.29 |
| 75 | 5.56 | O 53% | 0.91 | 1.34 | 0.93 | 1.06 |
| 76 | 5.61 | O 70% | 1.32 | 1.36 | 1.04 | 1.24 |
| 77 | 5.71 | O 61% | 1.21 | 1.37 | 0.58 | 1.06 |
| 78 | 5.78 | O 59% | 0.82 | 1.28 | 1.03 | 1.05 |
| 79 | 5.81 | O 45% | 0.57 | 1.69 | 1.21 | 1.15 |
| 80 | 5.91 | O 70% | 1.15 | 1.39 | 1.36 | 1.30 |
| 81 | 5.96 | O 59% | 1.10 | 1.17 | 0.96 | 1.08 |
| 82 | 6.02 | O 40% | 0.71 | 1.05 | 0.49 | 0.75 |
| 83 | 6.10 | O 77% | 0.89 | 1.60 | 0.85 | 1.12 |
| 84 | 6.18 | O 81% | 1.17 | 1.40 | 1.19 | 1.25 |
| 85 | 6.29 | O 72% | 1.01 | 0.86 | 1.36 | 1.08 |
| 86 | 6.33 | O 71% | 1.08 | 1.50 | 0.61 | 1.06 |
| 87 | 6.41 | O 83% | 0.74 | 0.34 | 0.81 | 0.63 |
| 88 | 6.47 | O 84% | 0.40 | 0.74 | 0.93 | 0.69 |
| 89 | 6.59 | O 84% | 1.61 | 0.74 | 1.05 | 1.13 |
| 90 | 6.69 | O 76% | 1.06 | 0.09 | 0.98 | 0.71 |
| 91 | 6.77 | O 87% | 1.74 | 1.07 | 0.60 | 1.13 |
| 92 | 6.88 | O 77% | 0.18 | 0.18 | 0.85 | 0.40 |
| 93 | 6.93 | O 89% | 0.42 | −0.17 | 0.68 | 0.31 |
| 94 | 7.13 | O 79% | 0.42 | −0.08 | 0.57 | 0.30 |
| 95 | 7.16 | O 83% | 0.12 | 0.36 | 0.73 | 0.40 |
| 96 | 7.23 | O 86% | 0.92 | 0.42 | 0.19 | 0.51 |
| 97 | 7.31 | O 90% | 0.57 | −0.08 | 0.17 | 0.22 |
| 98 | 7.47 | O 88% | 0.42 | 0.04 | 0.42 | 0.30 |
| 99 | 7.50 | O 75% | 0.67 | 0.66 | 0.86 | 0.73 |
| 100 | 7.75 | O 81% | 0.49 | −0.09 | 0.36 | 0.25 |
| 101 | 7.84 | O 84% | 0.47 | 0.09 | 0.46 | 0.34 |
| 102 | 8.34 | O 91% | 0.20 | −0.03 | 0.16 | 0.11 |
| 103 | 8.98 | O 81% | −0.19 | 1.47 | −0.14 | 0.38 |
| 104 | 9.23 | O 80% | 1.35 | −0.47 | 0.29 | 0.39 |
| 105 | 10.02 | O 87% | 0.53 | 0.13 | −0.10 | 0.19 |
| 106 | 10.47 | O 97% | 0.84 | 0.72 | 0.01 | 0.52 |
| 107 | 10.82 | O 88% | 0.28 | 0.32 | 0.29 | 0.30 |
| 108 | 10.84 | O 91% | 0.43 | 2.03 | 0.16 | 0.87 |
| 109 | 10.95 | O 91% | 0.35 | 2.14 | 0.10 | 0.86 |
| 110 | 11.22 | O 88% | 0.42 | 0.62 | 0.51 | 0.51 |
| 111 | 11.39 | O 90% | 0.45 | 0.32 | 0.31 | 0.36 |
| 112 | 11.47 | O 93% | 0.38 | 2.11 | 0.30 | 0.93 |
| 113 | 11.49 | O 90% | 0.26 | 0.82 | 0.06 | 0.38 |
| 114 | 11.52 | O 90% | 0.66 | 0.57 | 0.21 | 0.48 |
| 115 | 11.60 | O 91% | 0.38 | 0.66 | 0.20 | 0.41 |
| 116 | 11.64 | O 91% | 0.48 | 0.68 | 0.13 | 0.43 |
| 117 | 11.65 | O 91% | 0.28 | 0.20 | 0.08 | 0.19 |
| 118 | 11.73 | O 89% | 0.39 | 0.63 | 0.13 | 0.38 |
| 119 | 11.82 | O 90% | 0.32 | 0.42 | 0.12 | 0.28 |
| 120 | 11.84 | O 90% | 0.42 | 0.73 | 0.32 | 0.49 |
| 121 | 11.91 | O 95% | 2.88 | 0.89 | 0.54 | 1.44 |
| 122 | 11.97 | O 91% | 0.32 | 0.27 | 0.32 | 0.30 |
| 123 | 12.02 | O 93% | 1.05 | 0.39 | 0.21 | 0.55 |
| 124 | 12.18 | O 98% | 2.31 | 2.19 | 0.54 | 1.68 |
| 125 | 12.21 | O 94% | 1.07 | 0.91 | 0.37 | 0.79 |
| 126 | 12.24 | O 91% | 0.76 | 0.39 | 0.45 | 0.53 |
| 127 | 12.40 | O 96% | 3.75 | 0.90 | 0.63 | 1.76 |
| 128 | 13.38 | O 78% | 0.24 | 0.21 | 0.22 | 0.22 |
| 129 | 13.41 | O 78% | 0.25 | 0.19 | 0.15 | 0.19 |
| 130 | 13.53 | O 78% | 0.22 | 0.24 | 0.32 | 0.26 |
| 131 | 13.61 | O 81% | 0.30 | 0.19 | 0.15 | 0.21 |
| 132 | 13.68 | O 81% | 0.32 | 0.12 | 0.12 | 0.19 |
| 133 | 13.73 | O 81% | 0.25 | 0.30 | 0.22 | 0.26 |
| 134 | 13.79 | O 82% | 0.35 | 0.13 | 0.24 | 0.24 |
| 135 | 13.90 | O 83% | 0.34 | 0.27 | 0.23 | 0.28 |
| 136 | 15.94 | O 98% | 0.17 | 3.43 | 0.12 | 1.24 |
| 137 | 16.80 | O 98% | 3.40 | 0.33 | 0.38 | 1.37 |
| 138 | 17.79 | O 98% | 1.93 | 1.41 | 0.28 | 1.21 |
| 139 | 21.51 | O 83% | −0.03 | 0.01 | 0.74 | 0.24 |
| 140 | 21.56 | O 83% | −0.02 | −0.11 | 0.51 | 0.13 |
| 141 | 21.67 | O 83% | −0.03 | −0.09 | 0.41 | 0.10 |
| 142 | 21.74 | O 83% | −0.04 | 0.11 | 0.57 | 0.21 |
| 143 | 22.15 | O 84% | 0.02 | 0.08 | 0.37 | 0.15 |
| 144 | 22.27 | O 83% | 0.01 | 0.00 | 0.16 | 0.06 |
| 145 | 22.45 | O 85% | −0.02 | 0.12 | 0.57 | 0.22 |
| 146 | 22.50 | O 83% | 0.10 | −0.06 | 0.35 | 0.13 |
| 147 | 22.58 | O 83% | −0.13 | 0.12 | 0.11 | 0.03 |
| 148 | 22.67 | O 83% | −0.06 | 0.15 | 0.19 | 0.09 |
| 149 | 22.97 | O 83% | −0.02 | 0.00 | 0.08 | 0.02 |
| 150 | 23.13 | O 83% | 0.10 | 0.17 | 0.25 | 0.17 |
| 151 | 23.20 | O 83% | 0.01 | 0.02 | 0.27 | 0.10 |
| 152 | 23.34 | O 82% | 0.07 | 0.21 | 0.23 | 0.17 |
| 153 | 23.49 | O 82% | 0.07 | 0.10 | 0.23 | 0.13 |
| 154 | 23.65 | O 82% | −0.08 | 0.20 | 0.04 | 0.05 |
| 155 | 24.40 | O 89% | 0.00 | 0.07 | 0.19 | 0.09 |
| 156 | 24.77 | O 89% | −0.03 | 0.12 | 0.35 | 0.15 |
| 157 | 24.84 | O 89% | 0.01 | 0.29 | 0.18 | 0.16 |
| 158 | 25.07 | O 89% | 0.24 | 0.21 | 0.24 | 0.23 |
| 159 | 25.16 | O 88% | 0.14 | 0.30 | 0.17 | 0.20 |
| 160 | 25.24 | O 89% | 0.24 | 0.17 | 0.16 | 0.19 |
| 161 | 25.29 | O 88% | 0.26 | 0.23 | 0.23 | 0.24 |
| 162 | 25.46 | O 87% | 0.33 | 0.09 | 0.21 | 0.21 |

Over the whole mesh, with the branches numbered by frequency at each wave vector:

| Branch | Range (THz) | Mean γ | Its standard deviation | Heat capacity at 300 K (k) | Mostly |
| --- | --- | --- | --- | --- | --- |
| 1 | 0.20 to 1.18 | 1.01 | 0.47 | 0.998 | Ba 49% |
| 2 | 0.25 to 1.26 | 1.07 | 0.43 | 0.998 | Ba 52% |
| 3 | 0.44 to 1.36 | 1.80 | 0.78 | 0.997 | Ba 54% |
| 4 | 0.81 to 1.41 | 1.65 | 0.86 | 0.997 | Ba 56% |
| 5 | 1.19 to 1.51 | 1.42 | 0.39 | 0.996 | Ba 59% |
| 6 | 1.25 to 1.56 | 1.53 | 0.43 | 0.995 | Ba 61% |
| 7 | 1.34 to 1.62 | 1.47 | 0.45 | 0.995 | Ba 63% |
| 8 | 1.48 to 1.68 | 1.37 | 0.32 | 0.995 | Ba 63% |
| 9 | 1.59 to 1.76 | 1.19 | 0.30 | 0.994 | Ba 64% |
| 10 | 1.65 to 1.79 | 1.11 | 0.27 | 0.994 | Ba 64% |
| 11 | 1.74 to 1.86 | 1.07 | 0.33 | 0.993 | Ba 66% |
| 12 | 1.80 to 1.93 | 1.02 | 0.28 | 0.993 | Ba 66% |
| 13 | 1.87 to 1.98 | 0.94 | 0.31 | 0.992 | Ba 66% |
| 14 | 1.91 to 2.02 | 0.91 | 0.28 | 0.992 | Ba 66% |
| 15 | 1.97 to 2.07 | 0.90 | 0.27 | 0.991 | Ba 66% |
| 16 | 2.03 to 2.13 | 0.99 | 0.22 | 0.991 | Ba 65% |
| 17 | 2.09 to 2.17 | 1.04 | 0.26 | 0.990 | Ba 65% |
| 18 | 2.13 to 2.22 | 1.05 | 0.28 | 0.990 | Ba 66% |
| 19 | 2.19 to 2.29 | 1.18 | 0.25 | 0.989 | Ba 65% |
| 20 | 2.24 to 2.35 | 1.10 | 0.22 | 0.989 | Ba 65% |
| 21 | 2.29 to 2.38 | 1.13 | 0.25 | 0.988 | Ba 64% |
| 22 | 2.34 to 2.45 | 1.19 | 0.24 | 0.988 | Ba 62% |
| 23 | 2.38 to 2.49 | 1.26 | 0.25 | 0.987 | Ba 62% |
| 24 | 2.43 to 2.55 | 1.28 | 0.27 | 0.987 | Ba 61% |
| 25 | 2.48 to 2.58 | 1.21 | 0.29 | 0.986 | Ba 61% |
| 26 | 2.53 to 2.64 | 1.16 | 0.26 | 0.986 | Ba 59% |
| 27 | 2.59 to 2.68 | 1.20 | 0.25 | 0.985 | Ba 57% |
| 28 | 2.64 to 2.74 | 1.34 | 0.31 | 0.985 | Ba 55% |
| 29 | 2.68 to 2.80 | 1.37 | 0.29 | 0.984 | Ba 54% |
| 30 | 2.73 to 2.83 | 1.33 | 0.28 | 0.984 | Ba 49% |
| 31 | 2.78 to 2.88 | 1.31 | 0.40 | 0.983 | Ba 47% |
| 32 | 2.83 to 2.95 | 1.15 | 0.21 | 0.982 | Ba 42% |
| 33 | 2.87 to 3.00 | 1.27 | 0.25 | 0.982 | Ba 39% |
| 34 | 2.92 to 3.07 | 1.35 | 0.23 | 0.981 | Ba 38% |
| 35 | 2.99 to 3.18 | 1.60 | 0.26 | 0.980 | Ba 38% |
| 36 | 3.03 to 3.22 | 1.53 | 0.27 | 0.979 | Ba 33% |
| 37 | 3.09 to 3.26 | 1.45 | 0.27 | 0.979 | O 30% |
| 38 | 3.12 to 3.32 | 1.36 | 0.24 | 0.978 | O 29% |
| 39 | 3.15 to 3.39 | 1.37 | 0.29 | 0.978 | Ba 29% |
| 40 | 3.23 to 3.42 | 1.30 | 0.24 | 0.977 | Ba 29% |
| 41 | 3.30 to 3.48 | 1.32 | 0.33 | 0.976 | O 29% |
| 42 | 3.35 to 3.54 | 1.32 | 0.30 | 0.975 | O 29% |
| 43 | 3.38 to 3.57 | 1.27 | 0.26 | 0.975 | O 29% |
| 44 | 3.42 to 3.64 | 1.33 | 0.23 | 0.974 | O 32% |
| 45 | 3.47 to 3.69 | 1.26 | 0.21 | 0.973 | O 33% |
| 46 | 3.53 to 3.76 | 1.26 | 0.23 | 0.972 | O 33% |
| 47 | 3.59 to 3.81 | 1.28 | 0.24 | 0.972 | O 35% |
| 48 | 3.63 to 3.85 | 1.20 | 0.26 | 0.971 | O 34% |
| 49 | 3.69 to 3.90 | 1.27 | 0.17 | 0.970 | O 36% |
| 50 | 3.77 to 3.96 | 1.25 | 0.19 | 0.969 | O 36% |
| 51 | 3.84 to 3.99 | 1.23 | 0.17 | 0.968 | O 37% |
| 52 | 3.89 to 4.06 | 1.23 | 0.17 | 0.967 | O 37% |
| 53 | 3.96 to 4.12 | 1.35 | 0.17 | 0.966 | O 39% |
| 54 | 4.04 to 4.17 | 1.29 | 0.15 | 0.965 | O 39% |
| 55 | 4.08 to 4.24 | 1.30 | 0.15 | 0.964 | O 38% |
| 56 | 4.15 to 4.30 | 1.34 | 0.15 | 0.963 | O 39% |
| 57 | 4.23 to 4.34 | 1.39 | 0.15 | 0.962 | O 39% |
| 58 | 4.27 to 4.38 | 1.36 | 0.19 | 0.961 | O 40% |
| 59 | 4.32 to 4.43 | 1.32 | 0.18 | 0.960 | O 40% |
| 60 | 4.41 to 4.50 | 1.32 | 0.14 | 0.959 | O 41% |
| 61 | 4.45 to 4.54 | 1.33 | 0.18 | 0.958 | O 43% |
| 62 | 4.50 to 4.62 | 1.27 | 0.15 | 0.957 | O 43% |
| 63 | 4.55 to 4.69 | 1.16 | 0.17 | 0.956 | O 46% |
| 64 | 4.60 to 4.73 | 1.11 | 0.13 | 0.955 | O 47% |
| 65 | 4.66 to 4.79 | 1.12 | 0.14 | 0.954 | O 48% |
| 66 | 4.71 to 4.89 | 1.06 | 0.11 | 0.952 | O 52% |
| 67 | 4.76 to 4.98 | 1.10 | 0.12 | 0.951 | O 52% |
| 68 | 4.81 to 5.02 | 1.17 | 0.17 | 0.950 | O 54% |
| 69 | 4.86 to 5.06 | 1.17 | 0.19 | 0.949 | O 54% |
| 70 | 4.92 to 5.09 | 1.09 | 0.18 | 0.948 | O 54% |
| 71 | 4.98 to 5.27 | 1.14 | 0.20 | 0.946 | O 58% |
| 72 | 5.04 to 5.32 | 1.06 | 0.15 | 0.944 | O 62% |
| 73 | 5.09 to 5.42 | 1.05 | 0.15 | 0.943 | O 58% |
| 74 | 5.22 to 5.48 | 1.03 | 0.20 | 0.941 | O 61% |
| 75 | 5.33 to 5.58 | 1.08 | 0.17 | 0.939 | O 61% |
| 76 | 5.39 to 5.62 | 1.10 | 0.13 | 0.938 | O 63% |
| 77 | 5.51 to 5.72 | 1.19 | 0.15 | 0.936 | O 64% |
| 78 | 5.64 to 5.82 | 1.19 | 0.20 | 0.934 | O 64% |
| 79 | 5.72 to 5.89 | 1.25 | 0.12 | 0.931 | O 70% |
| 80 | 5.82 to 5.94 | 1.02 | 0.13 | 0.929 | O 58% |
| 81 | 5.88 to 6.00 | 1.06 | 0.11 | 0.928 | O 61% |
| 82 | 5.92 to 6.07 | 0.99 | 0.15 | 0.927 | O 65% |
| 83 | 5.97 to 6.13 | 1.05 | 0.13 | 0.925 | O 72% |
| 84 | 6.05 to 6.22 | 0.97 | 0.16 | 0.923 | O 72% |
| 85 | 6.13 to 6.35 | 1.10 | 0.11 | 0.921 | O 75% |
| 86 | 6.21 to 6.39 | 1.04 | 0.15 | 0.919 | O 78% |
| 87 | 6.26 to 6.50 | 0.83 | 0.13 | 0.917 | O 79% |
| 88 | 6.30 to 6.58 | 0.85 | 0.17 | 0.915 | O 81% |
| 89 | 6.37 to 6.63 | 0.85 | 0.17 | 0.913 | O 80% |
| 90 | 6.49 to 6.73 | 0.89 | 0.14 | 0.911 | O 81% |
| 91 | 6.54 to 6.85 | 0.56 | 0.21 | 0.909 | O 83% |
| 92 | 6.70 to 6.96 | 0.47 | 0.19 | 0.907 | O 85% |
| 93 | 6.79 to 7.06 | 0.42 | 0.13 | 0.904 | O 85% |
| 94 | 6.93 to 7.16 | 0.35 | 0.14 | 0.901 | O 85% |
| 95 | 6.97 to 7.22 | 0.45 | 0.20 | 0.899 | O 85% |
| 96 | 7.21 to 7.37 | 0.51 | 0.15 | 0.894 | O 77% |
| 97 | 7.30 to 7.48 | 0.37 | 0.21 | 0.891 | O 79% |
| 98 | 7.42 to 7.66 | 0.35 | 0.12 | 0.887 | O 78% |
| 99 | 7.49 to 7.98 | 0.27 | 0.18 | 0.881 | O 81% |
| 100 | 7.72 to 8.08 | 0.22 | 0.15 | 0.877 | O 83% |
| 101 | 7.85 to 8.52 | 0.11 | 0.15 | 0.868 | O 86% |
| 102 | 8.32 to 8.81 | 0.13 | 0.15 | 0.858 | O 87% |
| 103 | 8.75 to 9.29 | 0.33 | 0.11 | 0.844 | O 86% |
| 104 | 8.97 to 9.54 | 0.30 | 0.14 | 0.835 | O 87% |
| 105 | 9.55 to 10.48 | 0.38 | 0.13 | 0.817 | O 90% |
| 106 | 9.76 to 10.78 | 0.46 | 0.05 | 0.805 | O 95% |
| 107 | 10.81 to 11.02 | 0.47 | 0.21 | 0.779 | O 89% |
| 108 | 10.89 to 11.16 | 0.48 | 0.30 | 0.775 | O 89% |
| 109 | 10.97 to 11.29 | 0.57 | 0.29 | 0.772 | O 90% |
| 110 | 11.22 to 11.35 | 0.41 | 0.18 | 0.767 | O 90% |
| 111 | 11.32 to 11.47 | 0.49 | 0.15 | 0.763 | O 90% |
| 112 | 11.41 to 11.53 | 0.50 | 0.21 | 0.761 | O 91% |
| 113 | 11.49 to 11.59 | 0.36 | 0.10 | 0.758 | O 90% |
| 114 | 11.53 to 11.65 | 0.40 | 0.09 | 0.757 | O 91% |
| 115 | 11.58 to 11.67 | 0.39 | 0.10 | 0.755 | O 91% |
| 116 | 11.63 to 11.71 | 0.49 | 0.27 | 0.754 | O 91% |
| 117 | 11.66 to 11.77 | 0.58 | 0.22 | 0.752 | O 92% |
| 118 | 11.73 to 11.83 | 0.51 | 0.21 | 0.749 | O 92% |
| 119 | 11.81 to 11.89 | 0.54 | 0.25 | 0.747 | O 92% |
| 120 | 11.85 to 11.95 | 0.69 | 0.32 | 0.746 | O 93% |
| 121 | 11.91 to 12.01 | 0.68 | 0.24 | 0.743 | O 92% |
| 122 | 11.96 to 12.05 | 0.76 | 0.23 | 0.742 | O 93% |
| 123 | 12.02 to 12.11 | 1.06 | 0.27 | 0.739 | O 94% |
| 124 | 12.10 to 12.20 | 0.66 | 0.23 | 0.737 | O 93% |
| 125 | 12.17 to 12.28 | 1.10 | 0.35 | 0.734 | O 94% |
| 126 | 12.25 to 12.36 | 0.98 | 0.38 | 0.731 | O 94% |
| 127 | 12.49 to 13.48 | 0.58 | 0.50 | 0.696 | O 83% |
| 128 | 13.38 to 13.50 | 0.25 | 0.03 | 0.689 | O 79% |
| 129 | 13.42 to 13.58 | 0.26 | 0.03 | 0.686 | O 79% |
| 130 | 13.53 to 13.65 | 0.25 | 0.05 | 0.683 | O 80% |
| 131 | 13.61 to 13.67 | 0.22 | 0.04 | 0.682 | O 81% |
| 132 | 13.67 to 13.76 | 0.28 | 0.04 | 0.679 | O 81% |
| 133 | 13.73 to 13.88 | 0.28 | 0.02 | 0.676 | O 82% |
| 134 | 13.79 to 14.00 | 0.31 | 0.04 | 0.673 | O 83% |
| 135 | 13.90 to 16.03 | 1.08 | 0.39 | 0.638 | O 91% |
| 136 | 15.08 to 16.34 | 1.29 | 0.07 | 0.598 | O 97% |
| 137 | 16.45 to 17.20 | 1.32 | 0.04 | 0.567 | O 97% |
| 138 | 16.72 to 17.79 | 1.24 | 0.02 | 0.546 | O 97% |
| 139 | 21.49 to 21.59 | 0.20 | 0.03 | 0.404 | O 83% |
| 140 | 21.57 to 21.67 | 0.16 | 0.02 | 0.402 | O 83% |
| 141 | 21.66 to 21.95 | 0.16 | 0.03 | 0.398 | O 83% |
| 142 | 21.75 to 22.20 | 0.18 | 0.04 | 0.393 | O 83% |
| 143 | 22.15 to 22.39 | 0.17 | 0.03 | 0.381 | O 84% |
| 144 | 22.28 to 22.50 | 0.11 | 0.03 | 0.378 | O 83% |
| 145 | 22.40 to 22.61 | 0.11 | 0.05 | 0.375 | O 83% |
| 146 | 22.50 to 22.70 | 0.11 | 0.05 | 0.372 | O 83% |
| 147 | 22.59 to 22.88 | 0.12 | 0.04 | 0.368 | O 83% |
| 148 | 22.67 to 22.99 | 0.13 | 0.04 | 0.365 | O 83% |
| 149 | 22.88 to 23.18 | 0.07 | 0.04 | 0.359 | O 83% |
| 150 | 23.07 to 23.25 | 0.12 | 0.03 | 0.355 | O 83% |
| 151 | 23.19 to 23.42 | 0.14 | 0.02 | 0.350 | O 82% |
| 152 | 23.31 to 23.50 | 0.14 | 0.02 | 0.348 | O 82% |
| 153 | 23.48 to 23.73 | 0.10 | 0.03 | 0.342 | O 83% |
| 154 | 23.58 to 24.02 | 0.11 | 0.03 | 0.338 | O 82% |
| 155 | 24.42 to 24.78 | 0.11 | 0.01 | 0.314 | O 89% |
| 156 | 24.69 to 24.93 | 0.14 | 0.01 | 0.309 | O 89% |
| 157 | 24.85 to 25.05 | 0.18 | 0.01 | 0.305 | O 89% |
| 158 | 25.04 to 25.09 | 0.22 | 0.02 | 0.302 | O 88% |
| 159 | 25.08 to 25.17 | 0.20 | 0.01 | 0.301 | O 88% |
| 160 | 25.14 to 25.24 | 0.18 | 0.02 | 0.299 | O 88% |
| 161 | 25.29 to 25.39 | 0.24 | 0.00 | 0.296 | O 88% |
| 162 | 25.42 to 25.58 | 0.25 | 0.03 | 0.292 | O 87% |

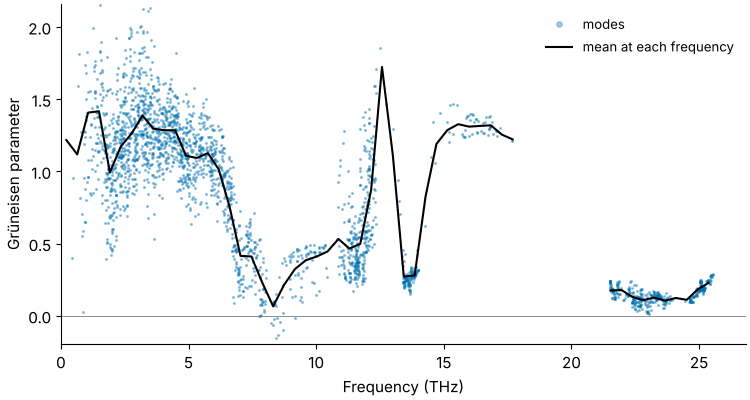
The volume Grüneisen parameters of 2,500 modes of S5 picked at random from the mesh, of which 15 lie outside the plot. A positive one softens as the crystal swells. Modes with a negative one hold 0.5% of the heat capacity at 300 K.

#### Expansion to first order

Warming at a fixed cell builds up a thermal pressure, positive in compression, whose slope with temperature is Σ c·γᵢ/V over the modes, where c is a mode's heat capacity. Letting the cell yield turns that into α = S·Σ c·γ/V. At 300 K, Cv = 2.4481 k per atom and V = 17.697 Å³ per atom, so Cv/V = 1.9099 MPa/K.

| Direction | γ, weighted by heat capacity | Thermal pressure's slope (MPa/K) | α (10⁻⁶/K) |
| --- | --- | --- | --- |
| xx | 1.224 | 2.338 | 16.09 |
| yy | 1.013 | 1.934 | 11.39 |
| zz | 0.592 | 1.130 | 10.98 |
| yz | −0.018 | −0.035 | −1.96 |
| xz | −0.050 | −0.096 | −1.28 |
| xy | 0.035 | 0.068 | 3.44 |

The first three add up to a volume coefficient of 38.5×10⁻⁶/K, and the shears are engineering strains. The tensor's principal values are 10.1, 11.6, 16.8×10⁻⁶/K. Zero-point motion alone swells the static cell by 0.61% in volume. The heat capacity at constant pressure adds T·V·α·C·α, which is 0.0279 k per atom at 300 K.

| T (K) | γ = αBV/Cv | α along a (10⁻⁶/K) | along b | along c | α volume | Volume over the static one (%) | Cp (J/(K mol of atoms)) |
| --- | --- | --- | --- | --- | --- | --- | --- |
| 30 | 0.956 | 3.91 | 1.77 | 0.36 | 6.22 | 0.614 | 2.772 |
| 40 | 0.978 | 5.82 | 2.96 | 1.27 | 10.25 | 0.623 | 4.467 |
| 50 | 0.987 | 7.43 | 4.09 | 2.33 | 14.05 | 0.635 | 6.075 |
| 75 | 0.976 | 10.26 | 6.27 | 4.83 | 21.48 | 0.680 | 9.400 |
| 100 | 0.949 | 11.98 | 7.70 | 6.67 | 26.36 | 0.740 | 11.875 |
| 125 | 0.921 | 13.13 | 8.68 | 7.92 | 29.68 | 0.810 | 13.789 |
| 150 | 0.896 | 13.96 | 9.41 | 8.80 | 32.06 | 0.888 | 15.323 |
| 200 | 0.856 | 15.04 | 10.39 | 9.95 | 35.21 | 1.057 | 17.652 |
| 250 | 0.827 | 15.68 | 11.00 | 10.66 | 37.16 | 1.238 | 19.335 |
| 300 | 0.805 | 16.09 | 11.39 | 11.16 | 38.46 | 1.427 | 20.587 |
| 350 | 0.789 | 16.35 | 11.67 | 11.51 | 39.36 | 1.622 | 21.533 |
| 400 | 0.777 | 16.54 | 11.86 | 11.77 | 40.00 | 1.820 | 22.259 |
| 450 | 0.768 | 16.67 | 12.00 | 11.97 | 40.48 | 2.022 | 22.826 |
| 500 | 0.761 | 16.76 | 12.11 | 12.12 | 40.84 | 2.225 | 23.277 |
| 600 | 0.752 | 16.89 | 12.25 | 12.33 | 41.33 | 2.636 | 23.943 |
| 700 | 0.746 | 16.97 | 12.34 | 12.47 | 41.65 | 3.051 | 24.410 |
| 800 | 0.742 | 17.02 | 12.40 | 12.56 | 41.86 | 3.469 | 24.759 |
| 900 | 0.739 | 17.05 | 12.45 | 12.63 | 42.01 | 3.888 | 25.034 |
| 1000 | 0.737 | 17.08 | 12.48 | 12.67 | 42.12 | 4.309 | 25.261 |

Under 30 K the mesh is too coarse for the few modes that count.

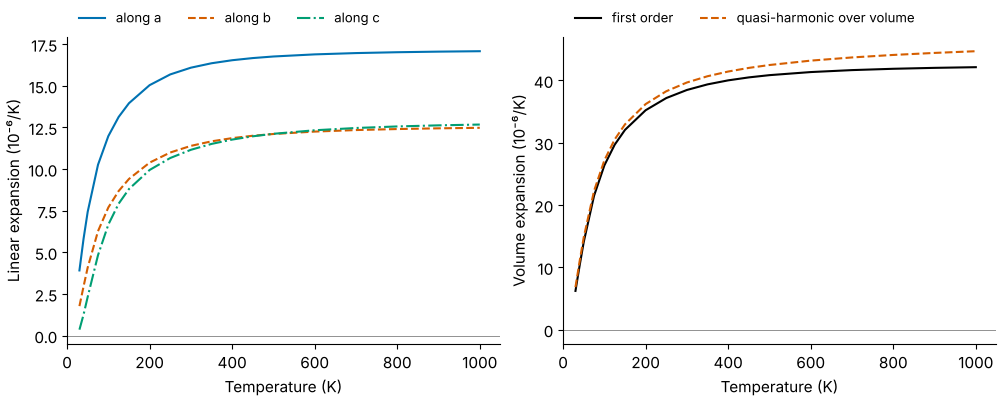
The coefficients of thermal expansion of S5, along the conventional cell's axes to first order (left) and of its volume (right). The quasi-harmonic curve ends where its least free energy leaves the volumes in the fit, or at 1,000 K.

#### The quasi-harmonic approximation over volume

At each of these volumes the cell's shape and the atoms were relaxed in the static potential, and the phonons were calculated again. Energies are in meV per atom, the static one being measured from the static minimum.

| Change (%) | Volume (Å³/atom) | Static energy | Static pressure (GPa) | Lowest mode (THz) | Mean (THz) | Phonons' free energy at 0 K | 300 K | 600 K | 900 K | In the fit |
| --- | --- | --- | --- | --- | --- | --- | --- | --- | --- | --- |
| −3.5 | 17.078 | 2.87 | 1.534 | 0.21 | 8.993 | 55.79 | 12.96 | −96.61 | −243.69 | yes |
| −2.0 | 17.344 | 0.91 | 0.840 | 0.20 | 8.925 | 55.37 | 12.01 | −98.36 | −246.28 | yes |
| −1.0 | 17.520 | 0.22 | 0.409 | 0.19 | 8.881 | 55.09 | 11.36 | −99.55 | −248.03 | yes |
| 0.0 | 17.697 | 0.00 | 0.000 | 0.20 | 8.838 | 54.82 | 10.75 | −100.68 | −249.70 | yes |
| 1.0 | 17.874 | 0.22 | −0.389 | 0.19 | 8.794 | 54.56 | 10.11 | −101.86 | −251.43 | yes |
| 2.0 | 18.051 | 0.85 | −0.763 | 0.20 | 8.752 | 54.29 | 9.49 | −103.02 | −253.14 | yes |
| 3.5 | 18.317 | 2.56 | −1.294 | 0.19 | 8.690 | 53.91 | 8.54 | −104.77 | −255.73 | yes |
| 5.0 | 18.582 | 5.12 | −1.791 | 0.19 | 8.627 | 53.52 | 7.54 | −106.65 | −258.51 | yes |
| 7.0 | 18.936 | 9.76 | −2.380 | 0.17 | 8.553 | 53.06 | 6.35 | −108.86 | −261.78 | yes |
| 9.5 | 19.379 | 17.16 | −2.983 | 0.17 | 8.474 | 52.57 | 5.16 | −111.06 | −265.03 | yes |

The static energy is fitted by a third-order Birch–Murnaghan curve, which gives the calculated pressures within 0.04 GPa, and the phonons' free energy by a parabola, which misses it at 300 K by at most 0.115 meV per atom. Their sum F is least at the equilibrium volume. There B = V·∂²F/∂V², α = (∂s/∂V)/B with s the entropy, and Cp = Cv + T·V·B·α².

| T (K) | Volume (Å³/atom) | B (GPa) | α volume (10⁻⁶/K) | The same to first order | Cp (J/(K mol of atoms)) |
| --- | --- | --- | --- | --- | --- |
| 0 | 17.8028 | 40.0 | 0.0 | 0.0 | 0.000 |
| 50 | 17.8079 | 39.9 | 14.8 | 14.1 | 6.130 |
| 75 | 17.8160 | 39.8 | 22.3 | 21.5 | 9.452 |
| 100 | 17.8275 | 39.7 | 27.2 | 26.4 | 11.922 |
| 125 | 17.8402 | 39.6 | 30.5 | 29.7 | 13.829 |
| 150 | 17.8545 | 39.5 | 32.9 | 32.1 | 15.359 |
| 200 | 17.8856 | 39.3 | 36.2 | 35.2 | 17.677 |
| 250 | 17.9190 | 39.1 | 38.3 | 37.2 | 19.351 |
| 300 | 17.9540 | 38.9 | 39.7 | 38.5 | 20.593 |
| 350 | 17.9897 | 38.6 | 40.7 | 39.4 | 21.530 |
| 400 | 18.0271 | 38.4 | 41.4 | 40.0 | 22.248 |
| 450 | 18.0645 | 38.2 | 42.0 | 40.5 | 22.807 |
| 500 | 18.1024 | 38.0 | 42.5 | 40.8 | 23.250 |
| 600 | 18.1807 | 37.6 | 43.2 | 41.3 | 23.901 |
| 700 | 18.2595 | 37.1 | 43.7 | 41.6 | 24.354 |
| 800 | 18.3400 | 36.7 | 44.1 | 41.9 | 24.690 |
| 900 | 18.4211 | 36.3 | 44.4 | 42.0 | 24.952 |
| 1000 | 18.5033 | 35.9 | 44.7 | 42.1 | 25.166 |

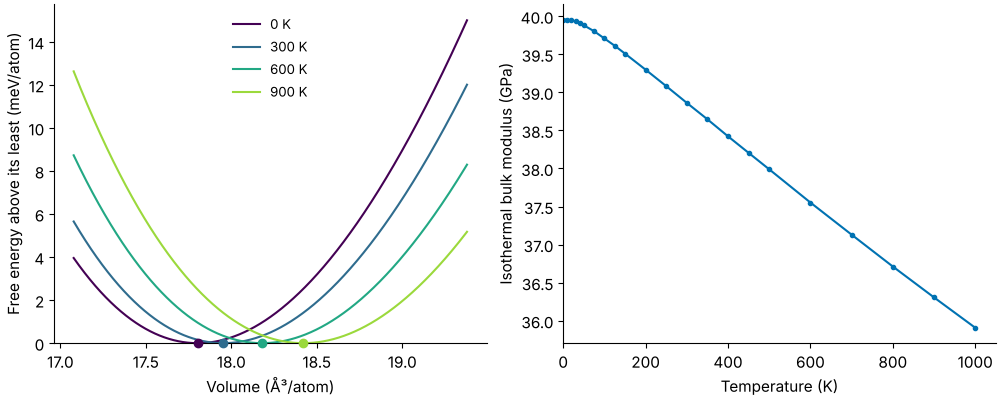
The fitted quasi-harmonic free energy of S5 against volume, each curve measured from its own lowest value, with a dot on each minimum that lies inside the range (left). The bulk modulus is the curvature at the minimum (right).

#### Error bars

The first-order calculation was repeated with a supercell of 972 atoms, a mesh of 6×6×4 and strains of ±1.0%. Its lowest mode is 0.17 THz. At 300 K the two runs give the following.

| Run | α along a (10⁻⁶/K) | along b | along c | α volume | γ = αBV/Cv | Static B (GPa) | Cp (J/(K mol of atoms)) | Entropy (J/(K mol of atoms)) |
| --- | --- | --- | --- | --- | --- | --- | --- | --- |
| Main | 16.09 | 11.39 | 11.16 | 38.46 | 0.80 | 39.97 | 20.59 | 27.48 |
| Repeated | 16.41 | 11.44 | 10.69 | 38.48 | 0.81 | 39.97 | 20.59 | 27.49 |

The fit over volume was repeated without an outer volume.

| Fit | B (GPa) | α volume (10⁻⁶/K) |
| --- | --- | --- |
| All volumes | 38.86 | 39.66 |
| Without the smallest | 39.36 | 39.81 |
| Without the largest | 38.06 | 40.87 |

| Value | Source | Arithmetic | Change |
| --- | --- | --- | --- |
| Volume expansion, first order (10⁻⁶/K) | supercell, mesh and strain | 38.48 − 38.46 | 0.02 |
| Volume expansion, first order (10⁻⁶/K) | the two theories | 39.66 − 38.46 | 1.20 |
| Volume expansion, quasi-harmonic over volume (10⁻⁶/K) | the two theories | 38.46 − 39.66 | −1.20 |
| Volume expansion, quasi-harmonic over volume (10⁻⁶/K) | the fit's range | 40.87 − 39.66 | 1.21 |
| Grüneisen parameter, αBV/Cv | supercell, mesh and strain | 0.81 − 0.80 | 0.01 |
| Grüneisen parameter, αBV/Cv | the two theories | 1.20 × 0.0209, which is BV/Cv in 10⁶ K | 0.03 |
| Cp (J/(K mol of atoms)) | supercell, mesh and strain | 20.59 − 20.59 | 0.00 |
| Cp (J/(K mol of atoms)) | the expansion's bar | 2 × 1.20/38.46 × 0.23, which is Cp − Cv | 0.01 |
| Vibrational entropy (J/(K mol of atoms)) | supercell, mesh and strain | 27.49 − 27.48 | 0.01 |
| Static bulk modulus (GPa) | supercell, mesh and strain | 39.97 − 39.97 | 0.00 |
| Bulk modulus, quasi-harmonic over volume (GPa) | the fit's range | 38.06 − 38.86 | −0.80 |

A value's bar is the root of the sum of the squares of its changes, and at least one in the last place that is printed.

### The polymorph's values

| At 300 K | Value | Error bar | The bar covers |
| --- | --- | --- | --- |
| Volume expansion, first order (10⁻⁶/K) | 38.5 | ±1.2 | supercell, mesh and strain; the two theories |
| Volume expansion, quasi-harmonic over volume (10⁻⁶/K) | 39.7 | ±1.7 | the two theories; the fit's range |
| Grüneisen parameter, αBV/Cv | 0.80 | ±0.03 | supercell, mesh and strain; the two theories |
| Cp (J/(K mol of atoms)) | 20.59 | ±0.01 | supercell, mesh and strain; the expansion's bar |
| Vibrational entropy (J/(K mol of atoms)) | 27.48 | ±0.01 | supercell, mesh and strain |
| Static bulk modulus (GPa) | 40.0 | ±0.1 | supercell, mesh and strain |
| Bulk modulus, quasi-harmonic over volume (GPa) | 38.9 | ±0.8 | the fit's range |
| Cp (J/(g K)) | 0.356 | ±0.001 | supercell, mesh and strain; the expansion's bar |
| Debye temperature of the hot limit, from the mean square frequency (K) | 706 | not calculated | nothing |

The linear expansion of S5 at 300 K, to first order and in 10⁻⁶/K, is:

| Run | Along a | Along b | Along c | Least principal value | Middle | Greatest |
| --- | --- | --- | --- | --- | --- | --- |
| Main | 16.1 | 11.4 | 11.2 | 10.1 | 11.6 | 16.8 |
| Repeated with other settings | 16.4 | 11.4 | 10.7 | 9.8 | 11.9 | 16.8 |

As a test, six supercells were drawn from the harmonic phonons' own distribution of displacements, with zero-point motion. This is the rms force that the harmonic constants miss in them, as a share of the whole, at the first of 100, 300 and 600 K where it passes 40%. The test's supercell is smaller than the phonons', and has harmonic constants of its own. A large share need not shift an element's mean frequency much.

| T (K) | All atoms of S5 | O | Se | Ba | Eu |
| --- | --- | --- | --- | --- | --- |
| 600 | 42% | 46% | 37% | 48% | 29% |

No bar covers anharmonicity beyond the quasi-harmonic level or the functional's error. The potential has no spins, so magnetic order, its heat capacity and its coupling to the lattice are left out. In S5 42% of the rms force at 600 K isn't harmonic, so its values at that temperature and above are rough. No separate long-range electric term is added to the phonons, so the splitting of longitudinal from transverse optical modes is missing at Γ and rough near it. Values above room temperature assume that the phase survives.

The route over volume fits a parabola to the phonons' free energy and entropy. On the same volumes, other polynomials give:

| T (K) | Fit | Volume expansion (10⁻⁶/K) | Bulk modulus (GPa) |
| --- | --- | --- | --- |
| 300 | Parabola, as above | 39.7 | 38.9 |
| 300 | Cubic | 42.4 | 38.0 |
| 300 | Quartic | 42.1 | 37.1 |

So these quasi-harmonic values hang on the fit's order, which no bar covers. The higher orders also follow the noise more, so they don't replace the parabola's.

Further known sources of error: the form of the fit or interpolation.

## Thermal conductivity of the lattice of polymorph S5

The phonons here are calculated in the learned interatomic potential that was used for the structure search.

Phonons carry heat in two ways. Each mode travels as a particle until it is scattered, which gives κ = Σ c·v·v·τ/V from its heat capacity c, group velocity v and lifetime τ. Where branches lie closer together than their widths, heat also passes between them like a wave. That second part, the coherence, comes from the terms of the Green–Kubo formula that join two different branches at one wave vector, each weighted by a Lorentzian of their difference in frequency with the sum of their widths. It is negligible in simple crystals, but its share grows with temperature, and it can dominate in large or soft cells. Both need the modes' widths, and so the cubic part of the energy.

### Polymorph S5

The structure (54 atoms in the primitive cell) is at rest in the potential, and its harmonic constants come from a supercell of 2430 atoms.

#### How anharmonic it is

Six supercells were drawn at each temperature from the harmonic phonons' own distribution of displacements, with zero-point motion and without modes under 0.3 THz. The measure is the rms of the force that the harmonic constants miss, over the rms of the whole force. The test's supercell is smaller than the phonons', and has harmonic constants of its own. Perturbation theory is taken here to be rough where that passes 0.4.

| T (K) | All atoms | O | Se | Ba | Eu |
| --- | --- | --- | --- | --- | --- |
| 100 | 0.188 | 0.189 | 0.184 | 0.219 | 0.198 |
| 300 | 0.281 | 0.301 | 0.254 | 0.323 | 0.210 |
| 600 | 0.422 | 0.458 | 0.368 | 0.478 | 0.289 |

#### Third-order force constants

Each atom of the primitive cell was moved by ±0.03 Å along each axis, together with each atom within 5.55 Å of it, in a supercell of 108 atoms. That took 80,064 supercells. From the force F on a third atom, Φ = −[F(+,+) − F(+,−) − F(−,+) + F(−,−)]/(4h²), where h is the step. The constants were kept for the 48,192 ordered sets of three atoms, the first in the primitive cell, that all lie within that range of one another. They should not depend on the order of the three, and averaging over the orders changed them by 0.37%. They should also sum to zero over any one atom, since moving the whole crystal costs nothing. The cut-off breaks that rule slightly, and restoring it changed them by 0.52%.

#### Widths

A mode decays into two others, or merges with one, at a rate given by the golden rule, and its width is that rate over 2π. The sum runs over a mesh of 60 wave vectors, of which 31 are distinct, with tetrahedra for the conservation of energy. Natural isotopes add a width that doesn't depend on temperature. Widths here are full widths in THz, and a lifetime is τ = 1/(2π × width). These are the optical modes at Γ. The rule fails for a mode that is wider than its frequency, and overstates the isotopes' width in a flat branch. No separate long-range electric term is added to the phonons, so the splitting of longitudinal from transverse optical modes is missing at Γ and rough near it.

| Mode | THz | Width at 100 K | 300 K | 600 K | From isotopes | Lifetime at 300 K (ps) |
| --- | --- | --- | --- | --- | --- | --- |
| 4 | 0.77 | 0.0656 | 0.2253 | 0.4575 | 0.0000 | 0.706 |
| 5 | 1.39 | 0.0224 | 0.0796 | 0.1623 | 0.0001 | 2.00 |
| 6 | 1.41 | 0.0241 | 0.0839 | 0.1706 | 0.0001 | 1.90 |
| 7 | 1.46 | 0.0310 | 0.1077 | 0.2191 | 0.0001 | 1.48 |
| 8 | 1.56 | 0.0249 | 0.0876 | 0.1784 | 0.0002 | 1.81 |
| 9 | 1.62 | 0.0294 | 0.1037 | 0.2112 | 0.0001 | 1.53 |
| 10 | 1.70 | 0.0240 | 0.0858 | 0.1750 | 0.0000 | 1.85 |
| 11 | 1.84 | 0.0223 | 0.0784 | 0.1597 | 0.0001 | 2.03 |
| 12 | 1.88 | 0.0237 | 0.0846 | 0.1725 | 0.0001 | 1.88 |
| 13 | 1.91 | 0.0251 | 0.0891 | 0.1817 | 0.0003 | 1.78 |
| 14 | 1.95 | 0.0323 | 0.1126 | 0.2292 | 0.0002 | 1.41 |
| 15 | 2.02 | 0.0232 | 0.0839 | 0.1715 | 0.0003 | 1.89 |
| 16 | 2.06 | 0.0270 | 0.0978 | 0.1999 | 0.0001 | 1.62 |
| 17 | 2.13 | 0.0303 | 0.1075 | 0.2192 | 0.0004 | 1.48 |
| 18 | 2.18 | 0.0296 | 0.1045 | 0.2132 | 0.0003 | 1.52 |
| 19 | 2.21 | 0.0209 | 0.0760 | 0.1555 | 0.0001 | 2.09 |
| 20 | 2.34 | 0.0314 | 0.1112 | 0.2270 | 0.0003 | 1.43 |
| 21 | 2.36 | 0.0269 | 0.0961 | 0.1963 | 0.0003 | 1.65 |
| 22 | 2.42 | 0.0423 | 0.1460 | 0.2971 | 0.0002 | 1.09 |
| 23 | 2.43 | 0.0300 | 0.1080 | 0.2207 | 0.0003 | 1.47 |
| 24 | 2.45 | 0.0263 | 0.0964 | 0.1975 | 0.0002 | 1.65 |
| 25 | 2.47 | 0.0277 | 0.0977 | 0.1991 | 0.0002 | 1.63 |
| 26 | 2.54 | 0.0269 | 0.0961 | 0.1962 | 0.0003 | 1.65 |
| 27 | 2.63 | 0.0302 | 0.1049 | 0.2135 | 0.0008 | 1.51 |
| 28 | 2.67 | 0.0613 | 0.2113 | 0.4295 | 0.0005 | 0.751 |
| 29 | 2.74 | 0.0428 | 0.1465 | 0.2978 | 0.0003 | 1.08 |
| 30 | 2.80 | 0.0414 | 0.1435 | 0.2919 | 0.0004 | 1.11 |
| 31 | 2.81 | 0.0378 | 0.1321 | 0.2691 | 0.0009 | 1.20 |
| 32 | 2.85 | 0.0405 | 0.1402 | 0.2855 | 0.0002 | 1.13 |
| 33 | 2.91 | 0.0438 | 0.1454 | 0.2945 | 0.0004 | 1.09 |
| 34 | 2.95 | 0.0489 | 0.1718 | 0.3502 | 0.0007 | 0.922 |
| 35 | 3.01 | 0.0466 | 0.1586 | 0.3220 | 0.0005 | 1.00 |
| 36 | 3.05 | 0.0452 | 0.1519 | 0.3080 | 0.0004 | 1.05 |
| 37 | 3.08 | 0.0539 | 0.1792 | 0.3629 | 0.0003 | 0.886 |
| 38 | 3.13 | 0.0568 | 0.1888 | 0.3825 | 0.0007 | 0.840 |
| 39 | 3.27 | 0.0357 | 0.1242 | 0.2532 | 0.0005 | 1.28 |
| 40 | 3.31 | 0.0339 | 0.1161 | 0.2362 | 0.0004 | 1.37 |
| 41 | 3.35 | 0.0257 | 0.0846 | 0.1712 | 0.0007 | 1.87 |
| 42 | 3.37 | 0.0306 | 0.1034 | 0.2102 | 0.0005 | 1.53 |
| 43 | 3.37 | 0.0396 | 0.1371 | 0.2791 | 0.0004 | 1.16 |
| 44 | 3.41 | 0.0482 | 0.1595 | 0.3229 | 0.0005 | 0.994 |
| 45 | 3.50 | 0.0529 | 0.1751 | 0.3547 | 0.0008 | 0.905 |
| 46 | 3.53 | 0.0445 | 0.1446 | 0.2926 | 0.0007 | 1.10 |
| 47 | 3.58 | 0.0621 | 0.2025 | 0.4095 | 0.0008 | 0.783 |
| 48 | 3.66 | 0.0540 | 0.1785 | 0.3615 | 0.0005 | 0.889 |
| 49 | 3.75 | 0.0599 | 0.1936 | 0.3911 | 0.0011 | 0.818 |
| 50 | 3.77 | 0.0644 | 0.2074 | 0.4189 | 0.0014 | 0.762 |
| 51 | 3.83 | 0.0647 | 0.2072 | 0.4184 | 0.0006 | 0.766 |
| 52 | 3.92 | 0.0687 | 0.2187 | 0.4413 | 0.0007 | 0.725 |
| 53 | 3.96 | 0.1087 | 0.3390 | 0.6819 | 0.0005 | 0.469 |
| 54 | 4.02 | 0.0550 | 0.1770 | 0.3579 | 0.0011 | 0.893 |
| 55 | 4.10 | 0.0642 | 0.2017 | 0.4066 | 0.0010 | 0.785 |
| 56 | 4.24 | 0.0720 | 0.2237 | 0.4502 | 0.0009 | 0.709 |
| 57 | 4.31 | 0.0702 | 0.2257 | 0.4562 | 0.0009 | 0.702 |
| 58 | 4.34 | 0.0597 | 0.1894 | 0.3822 | 0.0035 | 0.825 |
| 59 | 4.37 | 0.0537 | 0.1665 | 0.3352 | 0.0067 | 0.919 |
| 60 | 4.45 | 0.0611 | 0.1909 | 0.3846 | 0.0024 | 0.823 |
| 61 | 4.49 | 0.0735 | 0.2335 | 0.4728 | 0.0031 | 0.673 |
| 62 | 4.52 | 0.1109 | 0.3374 | 0.6780 | 0.0007 | 0.471 |
| 63 | 4.57 | 0.0723 | 0.2242 | 0.4527 | 0.0015 | 0.705 |
| 64 | 4.63 | 0.0879 | 0.2714 | 0.5473 | 0.0006 | 0.585 |
| 65 | 4.70 | 0.0792 | 0.2440 | 0.4936 | 0.0014 | 0.648 |
| 66 | 4.77 | 0.0779 | 0.2422 | 0.4883 | 0.0008 | 0.655 |
| 67 | 4.85 | 0.1021 | 0.3202 | 0.6463 | 0.0007 | 0.496 |
| 68 | 4.92 | 0.0932 | 0.2908 | 0.5877 | 0.0016 | 0.544 |
| 69 | 5.01 | 0.0752 | 0.2278 | 0.4585 | 0.0007 | 0.697 |
| 70 | 5.07 | 0.0920 | 0.2945 | 0.6010 | 0.0006 | 0.539 |
| 71 | 5.17 | 0.0927 | 0.3022 | 0.6201 | 0.0006 | 0.526 |
| 72 | 5.28 | 0.0907 | 0.2773 | 0.5609 | 0.0005 | 0.573 |
| 73 | 5.42 | 0.1028 | 0.3147 | 0.6380 | 0.0016 | 0.503 |
| 74 | 5.45 | 0.0921 | 0.2841 | 0.5751 | 0.0032 | 0.554 |
| 75 | 5.56 | 0.1156 | 0.3517 | 0.7098 | 0.0023 | 0.450 |
| 76 | 5.61 | 0.0960 | 0.2890 | 0.5824 | 0.0005 | 0.550 |
| 77 | 5.71 | 0.1051 | 0.3179 | 0.6407 | 0.0006 | 0.500 |
| 78 | 5.78 | 0.0867 | 0.2798 | 0.5727 | 0.0010 | 0.567 |
| 79 | 5.81 | 0.0695 | 0.2283 | 0.4695 | 0.0016 | 0.692 |
| 80 | 5.91 | 0.1387 | 0.4134 | 0.8313 | 0.0026 | 0.383 |
| 81 | 5.96 | 0.0976 | 0.2875 | 0.5779 | 0.0020 | 0.550 |
| 82 | 6.02 | 0.0985 | 0.3014 | 0.6088 | 0.0009 | 0.526 |
| 83 | 6.10 | 0.0864 | 0.2686 | 0.5455 | 0.0018 | 0.589 |
| 84 | 6.18 | 0.1254 | 0.3741 | 0.7527 | 0.0011 | 0.424 |
| 85 | 6.29 | 0.0991 | 0.2961 | 0.5970 | 0.0023 | 0.533 |
| 86 | 6.33 | 0.1201 | 0.3894 | 0.7931 | 0.0009 | 0.408 |
| 87 | 6.41 | 0.1117 | 0.3321 | 0.6679 | 0.0010 | 0.478 |
| 88 | 6.47 | 0.1398 | 0.3958 | 0.7901 | 0.0006 | 0.401 |
| 89 | 6.59 | 0.1006 | 0.2989 | 0.6016 | 0.0021 | 0.529 |
| 90 | 6.69 | 0.0969 | 0.2928 | 0.5909 | 0.0017 | 0.541 |
| 91 | 6.77 | 0.1239 | 0.3674 | 0.7394 | 0.0008 | 0.432 |
| 92 | 6.88 | 0.0962 | 0.2877 | 0.5798 | 0.0011 | 0.551 |
| 93 | 6.93 | 0.1108 | 0.3224 | 0.6469 | 0.0013 | 0.492 |
| 94 | 7.13 | 0.1144 | 0.3350 | 0.6726 | 0.0014 | 0.473 |
| 95 | 7.16 | 0.1309 | 0.3759 | 0.7526 | 0.0017 | 0.421 |
| 96 | 7.23 | 0.1246 | 0.3669 | 0.7367 | 0.0007 | 0.433 |
| 97 | 7.31 | 0.1306 | 0.3762 | 0.7536 | 0.0004 | 0.423 |
| 98 | 7.47 | 0.1329 | 0.3864 | 0.7746 | 0.0006 | 0.411 |
| 99 | 7.50 | 0.1091 | 0.3143 | 0.6315 | 0.0013 | 0.504 |
| 100 | 7.75 | 0.1226 | 0.3579 | 0.7239 | 0.0036 | 0.440 |
| 101 | 7.84 | 0.1369 | 0.3788 | 0.7566 | 0.0015 | 0.419 |
| 102 | 8.34 | 0.2026 | 0.5490 | 1.0986 | 0.0012 | 0.289 |
| 103 | 8.98 | 0.1447 | 0.3832 | 0.7585 | 0.0011 | 0.414 |
| 104 | 9.23 | 0.1592 | 0.3997 | 0.7854 | 0.0008 | 0.397 |
| 105 | 10.02 | 0.1942 | 0.4749 | 0.9324 | 0.0004 | 0.335 |
| 106 | 10.47 | 0.1384 | 0.3356 | 0.6581 | 0.0002 | 0.474 |
| 107 | 10.82 | 0.0581 | 0.1490 | 0.2965 | 0.0000 | 1.07 |
| 108 | 10.84 | 0.0756 | 0.2566 | 0.5339 | 0.0001 | 0.620 |
| 109 | 10.95 | 0.0653 | 0.2165 | 0.4495 | 0.0019 | 0.728 |
| 110 | 11.22 | 0.0611 | 0.1615 | 0.3245 | 0.0022 | 0.972 |
| 111 | 11.39 | 0.0493 | 0.1277 | 0.2562 | 0.0039 | 1.21 |
| 112 | 11.47 | 0.0857 | 0.2653 | 0.5472 | 0.0044 | 0.590 |
| 113 | 11.49 | 0.0703 | 0.1893 | 0.3816 | 0.0067 | 0.812 |
| 114 | 11.52 | 0.0660 | 0.1777 | 0.3588 | 0.0024 | 0.884 |
| 115 | 11.60 | 0.0643 | 0.1642 | 0.3289 | 0.0085 | 0.922 |
| 116 | 11.64 | 0.0538 | 0.1504 | 0.3056 | 0.0064 | 1.02 |
| 117 | 11.65 | 0.0795 | 0.1769 | 0.3438 | 0.0072 | 0.865 |
| 118 | 11.73 | 0.0878 | 0.2006 | 0.3911 | 0.0065 | 0.769 |
| 119 | 11.82 | 0.0859 | 0.1998 | 0.3933 | 0.0024 | 0.787 |
| 120 | 11.84 | 0.0753 | 0.1789 | 0.3516 | 0.0031 | 0.874 |
| 121 | 11.91 | 0.0722 | 0.2695 | 0.5708 | 0.0066 | 0.577 |
| 122 | 11.97 | 0.0730 | 0.1657 | 0.3218 | 0.0097 | 0.908 |
| 123 | 12.02 | 0.0654 | 0.1777 | 0.3587 | 0.0066 | 0.864 |
| 124 | 12.18 | 0.1311 | 0.3464 | 0.6950 | 0.0004 | 0.459 |
| 125 | 12.21 | 0.0857 | 0.2263 | 0.4538 | 0.0066 | 0.683 |
| 126 | 12.24 | 0.0795 | 0.1996 | 0.3955 | 0.0008 | 0.794 |
| 127 | 12.40 | 0.0837 | 0.3079 | 0.6486 | 0.0000 | 0.517 |
| 128 | 13.38 | 0.0389 | 0.0888 | 0.1733 | 0.0027 | 1.74 |
| 129 | 13.41 | 0.0387 | 0.0923 | 0.1804 | 0.0236 | 1.37 |
| 130 | 13.53 | 0.0340 | 0.0776 | 0.1513 | 0.0183 | 1.66 |
| 131 | 13.61 | 0.0525 | 0.1166 | 0.2271 | 0.0263 | 1.11 |
| 132 | 13.68 | 0.0377 | 0.0878 | 0.1725 | 0.0041 | 1.73 |
| 133 | 13.73 | 0.0404 | 0.0991 | 0.1974 | 0.0133 | 1.42 |
| 134 | 13.79 | 0.0385 | 0.1251 | 0.2695 | 0.0052 | 1.22 |
| 135 | 13.90 | 0.0537 | 0.1460 | 0.3022 | 0.0285 | 0.912 |
| 136 | 15.94 | 0.4870 | 0.9339 | 1.7436 | 0.0029 | 0.170 |
| 137 | 16.80 | 0.3519 | 0.6689 | 1.2462 | 0.0051 | 0.236 |
| 138 | 17.79 | 0.3058 | 0.5566 | 1.0285 | 0.0002 | 0.286 |
| 139 | 21.51 | 0.0499 | 0.1502 | 0.3068 | 0.0960 | 0.647 |
| 140 | 21.56 | 0.1843 | 0.3261 | 0.5981 | 0.0162 | 0.465 |
| 141 | 21.67 | 0.1226 | 0.2392 | 0.4503 | 0.0024 | 0.659 |
| 142 | 21.74 | 0.0630 | 0.1633 | 0.3249 | 0.0271 | 0.836 |
| 143 | 22.15 | 0.0508 | 0.1219 | 0.2395 | 0.0000 | 1.31 |
| 144 | 22.27 | 0.0531 | 0.1437 | 0.2883 | 0.0147 | 1.00 |
| 145 | 22.45 | 0.0731 | 0.1738 | 0.3400 | 0.0182 | 0.829 |
| 146 | 22.50 | 0.0387 | 0.1139 | 0.2318 | 0.0184 | 1.20 |
| 147 | 22.58 | 0.0363 | 0.1222 | 0.2543 | 0.0360 | 1.01 |
| 148 | 22.67 | 0.0272 | 0.0870 | 0.1789 | 0.0170 | 1.53 |
| 149 | 22.97 | 0.0489 | 0.1454 | 0.2945 | 0.0232 | 0.944 |
| 150 | 23.13 | 0.0419 | 0.1010 | 0.1972 | 0.0181 | 1.34 |
| 151 | 23.20 | 0.0532 | 0.1350 | 0.2656 | 0.0139 | 1.07 |
| 152 | 23.34 | 0.0527 | 0.1219 | 0.2354 | 0.0479 | 0.937 |
| 153 | 23.49 | 0.0507 | 0.1290 | 0.2536 | 0.0045 | 1.19 |
| 154 | 23.65 | 0.0729 | 0.1875 | 0.3670 | 0.0397 | 0.701 |
| 155 | 24.40 | 0.0668 | 0.1460 | 0.2750 | 0.0000 | 1.09 |
| 156 | 24.77 | 0.1122 | 0.2457 | 0.4614 | 0.0089 | 0.625 |
| 157 | 24.84 | 0.0678 | 0.1481 | 0.2781 | 0.0081 | 1.02 |
| 158 | 25.07 | 0.0735 | 0.1541 | 0.2868 | 0.1379 | 0.545 |
| 159 | 25.16 | 0.0576 | 0.1208 | 0.2250 | 0.0364 | 1.01 |
| 160 | 25.24 | 0.0833 | 0.1753 | 0.3264 | 0.0055 | 0.880 |
| 161 | 25.29 | 0.0730 | 0.1494 | 0.2765 | 0.0188 | 0.946 |
| 162 | 25.46 | 0.0728 | 0.1424 | 0.2611 | 0.0789 | 0.719 |

Over the whole mesh at 300 K, with the branches numbered by frequency and the means weighted by heat capacity:

| Branch | Mean THz | Heat capacity (kJ/(m³ K)) | Mean speed (km/s) | Mean width (THz) | Particle conductivity (mW/(m K)) |
| --- | --- | --- | --- | --- | --- |
| 1 | 0.88 | 14.2 | 1.227 | 0.0435 | 66.1 |
| 2 | 1.00 | 14.2 | 1.269 | 0.0385 | 70.6 |
| 3 | 1.15 | 14.2 | 0.992 | 0.0827 | 36.3 |
| 4 | 1.27 | 14.4 | 0.655 | 0.0803 | 13.7 |
| 5 | 1.38 | 14.4 | 0.537 | 0.0739 | 3.9 |
| 6 | 1.45 | 14.4 | 0.576 | 0.0735 | 4.7 |
| 7 | 1.53 | 14.4 | 0.442 | 0.0793 | 2.9 |
| 8 | 1.60 | 14.4 | 0.391 | 0.0831 | 1.9 |
| 9 | 1.66 | 14.4 | 0.396 | 0.0799 | 2.3 |
| 10 | 1.74 | 14.4 | 0.395 | 0.0807 | 2.2 |
| 11 | 1.80 | 14.3 | 0.317 | 0.0821 | 1.1 |
| 12 | 1.86 | 14.3 | 0.324 | 0.0809 | 1.3 |
| 13 | 1.92 | 14.3 | 0.286 | 0.0841 | 0.9 |
| 14 | 1.97 | 14.3 | 0.229 | 0.0867 | 0.6 |
| 15 | 2.02 | 14.3 | 0.265 | 0.0879 | 0.7 |
| 16 | 2.08 | 14.3 | 0.316 | 0.0883 | 1.0 |
| 17 | 2.13 | 14.3 | 0.275 | 0.0968 | 0.7 |
| 18 | 2.18 | 14.3 | 0.262 | 0.0942 | 0.7 |
| 19 | 2.23 | 14.3 | 0.288 | 0.0947 | 0.8 |
| 20 | 2.28 | 14.3 | 0.250 | 0.0925 | 0.6 |
| 21 | 2.34 | 14.3 | 0.248 | 0.1002 | 0.7 |
| 22 | 2.39 | 14.3 | 0.294 | 0.1059 | 0.7 |
| 23 | 2.44 | 14.3 | 0.298 | 0.1091 | 0.8 |
| 24 | 2.49 | 14.3 | 0.286 | 0.1124 | 0.7 |
| 25 | 2.53 | 14.3 | 0.278 | 0.1217 | 0.7 |
| 26 | 2.59 | 14.2 | 0.239 | 0.1196 | 0.5 |
| 27 | 2.63 | 14.2 | 0.206 | 0.1167 | 0.3 |
| 28 | 2.69 | 14.2 | 0.258 | 0.1342 | 0.5 |
| 29 | 2.73 | 14.2 | 0.249 | 0.1332 | 0.4 |
| 30 | 2.78 | 14.2 | 0.234 | 0.1399 | 0.4 |
| 31 | 2.83 | 14.2 | 0.185 | 0.1493 | 0.2 |
| 32 | 2.89 | 14.2 | 0.251 | 0.1460 | 0.4 |
| 33 | 2.94 | 14.2 | 0.255 | 0.1472 | 0.5 |
| 34 | 2.99 | 14.2 | 0.277 | 0.1498 | 0.5 |
| 35 | 3.06 | 14.2 | 0.304 | 0.1704 | 0.5 |
| 36 | 3.12 | 14.2 | 0.325 | 0.1695 | 0.5 |
| 37 | 3.17 | 14.1 | 0.244 | 0.1699 | 0.3 |
| 38 | 3.21 | 14.1 | 0.306 | 0.1622 | 0.5 |
| 39 | 3.27 | 14.1 | 0.277 | 0.1662 | 0.4 |
| 40 | 3.32 | 14.1 | 0.353 | 0.1705 | 0.7 |
| 41 | 3.37 | 14.1 | 0.298 | 0.1584 | 0.5 |
| 42 | 3.42 | 14.1 | 0.301 | 0.1659 | 0.5 |
| 43 | 3.47 | 14.1 | 0.308 | 0.1721 | 0.5 |
| 44 | 3.52 | 14.1 | 0.387 | 0.1729 | 0.8 |
| 45 | 3.58 | 14.1 | 0.349 | 0.1764 | 0.7 |
| 46 | 3.63 | 14.0 | 0.377 | 0.1766 | 0.8 |
| 47 | 3.69 | 14.0 | 0.397 | 0.1933 | 0.9 |
| 48 | 3.74 | 14.0 | 0.396 | 0.1835 | 0.9 |
| 49 | 3.79 | 14.0 | 0.403 | 0.1854 | 0.9 |
| 50 | 3.85 | 14.0 | 0.328 | 0.2021 | 0.5 |
| 51 | 3.90 | 14.0 | 0.372 | 0.2090 | 0.6 |
| 52 | 3.97 | 14.0 | 0.366 | 0.2059 | 0.6 |
| 53 | 4.04 | 14.0 | 0.329 | 0.2148 | 0.5 |
| 54 | 4.11 | 13.9 | 0.339 | 0.2041 | 0.6 |
| 55 | 4.16 | 13.9 | 0.298 | 0.2111 | 0.4 |
| 56 | 4.22 | 13.9 | 0.358 | 0.1975 | 0.6 |
| 57 | 4.28 | 13.9 | 0.253 | 0.1978 | 0.3 |
| 58 | 4.33 | 13.9 | 0.230 | 0.2014 | 0.2 |
| 59 | 4.38 | 13.9 | 0.247 | 0.2115 | 0.3 |
| 60 | 4.44 | 13.9 | 0.262 | 0.2203 | 0.3 |
| 61 | 4.49 | 13.8 | 0.206 | 0.2255 | 0.2 |
| 62 | 4.54 | 13.8 | 0.228 | 0.2398 | 0.2 |
| 63 | 4.60 | 13.8 | 0.296 | 0.2451 | 0.4 |
| 64 | 4.66 | 13.8 | 0.266 | 0.2571 | 0.3 |
| 65 | 4.73 | 13.8 | 0.306 | 0.2494 | 0.4 |
| 66 | 4.79 | 13.8 | 0.323 | 0.2605 | 0.4 |
| 67 | 4.85 | 13.7 | 0.330 | 0.2621 | 0.4 |
| 68 | 4.90 | 13.7 | 0.365 | 0.2659 | 0.5 |
| 69 | 4.97 | 13.7 | 0.288 | 0.2760 | 0.3 |
| 70 | 5.02 | 13.7 | 0.261 | 0.2662 | 0.2 |
| 71 | 5.11 | 13.7 | 0.363 | 0.2938 | 0.4 |
| 72 | 5.19 | 13.6 | 0.386 | 0.2858 | 0.4 |
| 73 | 5.28 | 13.6 | 0.351 | 0.2876 | 0.4 |
| 74 | 5.37 | 13.6 | 0.453 | 0.2921 | 0.6 |
| 75 | 5.45 | 13.6 | 0.457 | 0.2982 | 0.9 |
| 76 | 5.51 | 13.5 | 0.420 | 0.3073 | 0.6 |
| 77 | 5.60 | 13.5 | 0.375 | 0.3158 | 0.5 |
| 78 | 5.70 | 13.5 | 0.228 | 0.2940 | 0.2 |
| 79 | 5.80 | 13.5 | 0.231 | 0.3119 | 0.1 |
| 80 | 5.88 | 13.4 | 0.265 | 0.2959 | 0.3 |
| 81 | 5.93 | 13.4 | 0.230 | 0.3078 | 0.2 |
| 82 | 5.99 | 13.4 | 0.227 | 0.3023 | 0.2 |
| 83 | 6.06 | 13.4 | 0.250 | 0.2877 | 0.2 |
| 84 | 6.14 | 13.3 | 0.298 | 0.3122 | 0.2 |
| 85 | 6.25 | 13.3 | 0.292 | 0.3132 | 0.2 |
| 86 | 6.32 | 13.3 | 0.287 | 0.3261 | 0.2 |
| 87 | 6.39 | 13.3 | 0.373 | 0.3514 | 0.3 |
| 88 | 6.47 | 13.2 | 0.377 | 0.3420 | 0.4 |
| 89 | 6.55 | 13.2 | 0.351 | 0.3283 | 0.4 |
| 90 | 6.62 | 13.2 | 0.364 | 0.3365 | 0.3 |
| 91 | 6.71 | 13.1 | 0.419 | 0.3297 | 0.5 |
| 92 | 6.81 | 13.1 | 0.420 | 0.3445 | 0.6 |
| 93 | 6.92 | 13.1 | 0.472 | 0.3593 | 0.6 |
| 94 | 7.03 | 13.0 | 0.332 | 0.3852 | 0.3 |
| 95 | 7.10 | 13.0 | 0.439 | 0.3811 | 0.5 |
| 96 | 7.27 | 12.9 | 0.263 | 0.3332 | 0.2 |
| 97 | 7.40 | 12.9 | 0.304 | 0.3585 | 0.2 |
| 98 | 7.55 | 12.8 | 0.458 | 0.3455 | 0.5 |
| 99 | 7.77 | 12.7 | 0.637 | 0.4036 | 1.1 |
| 100 | 7.90 | 12.7 | 0.723 | 0.4113 | 1.3 |
| 101 | 8.22 | 12.5 | 1.194 | 0.4412 | 2.7 |
| 102 | 8.54 | 12.4 | 1.303 | 0.4504 | 3.2 |
| 103 | 8.99 | 12.2 | 1.284 | 0.4155 | 3.1 |
| 104 | 9.27 | 12.1 | 1.487 | 0.4444 | 4.0 |
| 105 | 9.84 | 11.8 | 1.812 | 0.4660 | 6.2 |
| 106 | 10.18 | 11.6 | 1.106 | 0.3818 | 2.3 |
| 107 | 10.94 | 11.3 | 0.330 | 0.1929 | 0.5 |
| 108 | 11.06 | 11.2 | 0.282 | 0.1668 | 0.4 |
| 109 | 11.17 | 11.1 | 0.716 | 0.1939 | 2.0 |
| 110 | 11.29 | 11.1 | 0.214 | 0.1567 | 0.2 |
| 111 | 11.40 | 11.0 | 0.165 | 0.1619 | 0.1 |
| 112 | 11.48 | 11.0 | 0.171 | 0.1826 | 0.1 |
| 113 | 11.54 | 11.0 | 0.166 | 0.1789 | 0.1 |
| 114 | 11.59 | 10.9 | 0.133 | 0.1679 | 0.1 |
| 115 | 11.63 | 10.9 | 0.138 | 0.1699 | 0.1 |
| 116 | 11.67 | 10.9 | 0.141 | 0.1825 | 0.1 |
| 117 | 11.72 | 10.9 | 0.196 | 0.2091 | 0.1 |
| 118 | 11.80 | 10.8 | 0.173 | 0.1968 | 0.1 |
| 119 | 11.85 | 10.8 | 0.200 | 0.2098 | 0.1 |
| 120 | 11.90 | 10.8 | 0.190 | 0.2105 | 0.1 |
| 121 | 11.97 | 10.7 | 0.164 | 0.1948 | 0.1 |
| 122 | 12.02 | 10.7 | 0.163 | 0.2168 | 0.1 |
| 123 | 12.08 | 10.7 | 0.136 | 0.2459 | 0.1 |
| 124 | 12.14 | 10.6 | 0.177 | 0.2117 | 0.1 |
| 125 | 12.22 | 10.6 | 0.174 | 0.2683 | 0.1 |
| 126 | 12.31 | 10.6 | 0.150 | 0.2506 | 0.1 |
| 127 | 13.28 | 10.0 | 1.183 | 0.1829 | 6.7 |
| 128 | 13.45 | 10.0 | 0.189 | 0.1201 | 0.2 |
| 129 | 13.53 | 9.9 | 0.247 | 0.1222 | 0.3 |
| 130 | 13.61 | 9.9 | 0.134 | 0.1414 | 0.1 |
| 131 | 13.65 | 9.9 | 0.119 | 0.1412 | 0.1 |
| 132 | 13.72 | 9.8 | 0.164 | 0.1230 | 0.2 |
| 133 | 13.82 | 9.8 | 0.202 | 0.1281 | 0.2 |
| 134 | 13.91 | 9.7 | 0.312 | 0.1681 | 0.4 |
| 135 | 14.83 | 9.2 | 3.645 | 0.4091 | 20.0 |
| 136 | 15.89 | 8.7 | 2.555 | 0.7100 | 5.2 |
| 137 | 16.77 | 8.2 | 1.748 | 0.9084 | 1.7 |
| 138 | 17.35 | 7.9 | 1.681 | 0.7827 | 1.7 |
| 139 | 21.53 | 5.8 | 0.177 | 0.3193 | 0.0 |
| 140 | 21.61 | 5.8 | 0.156 | 0.3332 | 0.0 |
| 141 | 21.73 | 5.7 | 0.413 | 0.2137 | 0.4 |
| 142 | 21.90 | 5.7 | 0.804 | 0.1467 | 2.1 |
| 143 | 22.28 | 5.5 | 0.315 | 0.1668 | 0.2 |
| 144 | 22.39 | 5.5 | 0.318 | 0.1488 | 0.2 |
| 145 | 22.50 | 5.4 | 0.351 | 0.1467 | 0.3 |
| 146 | 22.59 | 5.4 | 0.311 | 0.1518 | 0.2 |
| 147 | 22.70 | 5.3 | 0.438 | 0.1310 | 0.6 |
| 148 | 22.81 | 5.3 | 0.495 | 0.1274 | 0.7 |
| 149 | 23.01 | 5.2 | 0.384 | 0.1338 | 0.4 |
| 150 | 23.16 | 5.1 | 0.317 | 0.1489 | 0.2 |
| 151 | 23.33 | 5.1 | 0.321 | 0.1505 | 0.3 |
| 152 | 23.41 | 5.0 | 0.331 | 0.1536 | 0.3 |
| 153 | 23.60 | 4.9 | 0.366 | 0.1774 | 0.2 |
| 154 | 23.76 | 4.9 | 0.699 | 0.1592 | 1.1 |
| 155 | 24.64 | 4.5 | 0.425 | 0.1916 | 0.3 |
| 156 | 24.83 | 4.5 | 0.338 | 0.2098 | 0.1 |
| 157 | 24.98 | 4.4 | 0.364 | 0.1881 | 0.2 |
| 158 | 25.07 | 4.4 | 0.091 | 0.2197 | 0.0 |
| 159 | 25.13 | 4.3 | 0.124 | 0.1927 | 0.0 |
| 160 | 25.19 | 4.3 | 0.155 | 0.2066 | 0.0 |
| 161 | 25.33 | 4.3 | 0.142 | 0.1822 | 0.0 |
| 162 | 25.47 | 4.2 | 0.223 | 0.1731 | 0.1 |

The heat capacity comes to 1.91 MJ/(m³ K), and the last column to 0.322 W/(m K). The mean mode moves at 0.41 km/s and has a width of 0.22 THz, against a mean spacing between branches of 25.58/162 = 0.16 THz. Weighted by the particle conductivity, the median speed is 1.81 km/s, the median lifetime 4.4 ps and the median mean free path 7.4 nm.

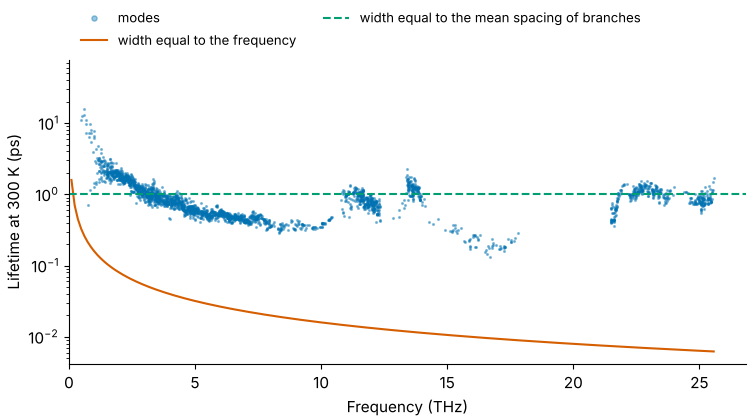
The lifetimes at 300 K of 2,500 modes of S5, picked at random from the mesh's distinct wave vectors. Modes below the dashed line overlap their neighbours, as do some above it where branches crowd. Below the solid line a mode would hardly oscillate, and none of those drawn lies there.

#### The conductivity

Conductivities are in W/(m K). x, y and z are the Cartesian axes in which the conventional cell's unit vectors are a = (−1.000, 0.000, 0.000), b = (0.002, 1.000, 0.000), c = (−0.338, −0.001, −0.941).

| T (K) | xx | yy | zz | yz | xz | xy | Mean as particles | Mean between branches | Mean in total | Width ÷ frequency, capped at 100%, mean by heat capacity |
| --- | --- | --- | --- | --- | --- | --- | --- | --- | --- | --- |
| 50 | 3.136 | 2.261 | 1.162 | 0.017 | −0.111 | −0.047 | 2.124 | 0.063 | 2.186 | 0.6% |
| 100 | 1.416 | 1.124 | 0.589 | 0.010 | −0.049 | −0.026 | 0.849 | 0.194 | 1.043 | 1.5% |
| 150 | 1.114 | 0.935 | 0.494 | 0.009 | −0.036 | −0.019 | 0.572 | 0.275 | 0.848 | 2.2% |
| 200 | 0.997 | 0.861 | 0.466 | 0.008 | −0.031 | −0.016 | 0.449 | 0.326 | 0.775 | 2.9% |
| 300 | 0.883 | 0.784 | 0.453 | 0.008 | −0.027 | −0.013 | 0.322 | 0.384 | 0.706 | 4.2% |
| 400 | 0.816 | 0.737 | 0.453 | 0.008 | −0.025 | −0.013 | 0.252 | 0.416 | 0.669 | 5.4% |
| 500 | 0.771 | 0.704 | 0.456 | 0.008 | −0.024 | −0.013 | 0.207 | 0.436 | 0.643 | 6.6% |
| 600 | 0.738 | 0.679 | 0.458 | 0.008 | −0.023 | −0.013 | 0.175 | 0.450 | 0.625 | 7.8% |
| 750 | 0.703 | 0.653 | 0.463 | 0.008 | −0.023 | −0.014 | 0.142 | 0.464 | 0.606 | 9.6% |
| 900 | 0.679 | 0.635 | 0.467 | 0.007 | −0.022 | −0.014 | 0.119 | 0.474 | 0.594 | 11.5% |

At 300 K the principal values are 0.451, 0.782 and 0.886, and the terms between branches give 54% of the mean. From 300 to 600 K the mean goes as T to the power −0.18, where particles with a classical heat capacity would give −1. The value at 50 K hangs on few modes, and is the least sure.

With the heat capacity C, the mean conductivity gives the diffusivity κ/C, which sets how fast a change of temperature spreads, and the effusivity √(κC), which sets how much heat a surface takes up.

| T (K) | κ (W/(m K)) | C (MJ/(m³ K)) | Diffusivity (mm²/s) | Effusivity (W √s/(m² K)) |
| --- | --- | --- | --- | --- |
| 100 | 1.04 | 1.11 | 0.940 | 1080 |
| 300 | 0.706 | 1.91 | 0.370 | 1160 |
| 600 | 0.625 | 2.20 | 0.285 | 1170 |

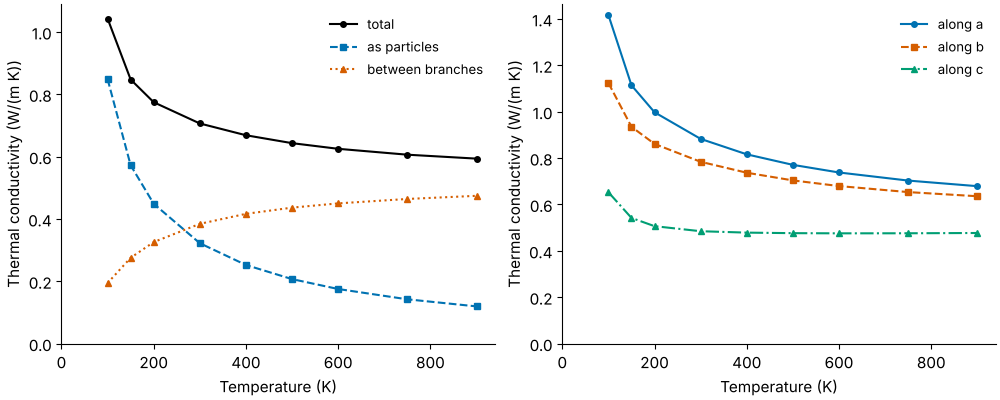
The lattice's thermal conductivity of S5, from the first run (on a mesh, with Lorentzian lines), as the mean over directions with its two parts (left), and in total along the conventional cell's axes (right).

#### Which phonons carry it

| Frequency (THz) | Particle conductivity at 300 K (mW/(m K)) |
| --- | --- |
| 0.00 to 1.28 | 185.8 |
| 1.28 to 2.56 | 30.7 |
| 2.56 to 3.84 | 13.2 |
| 3.84 to 5.11 | 8.4 |
| 5.11 to 6.39 | 5.7 |
| 6.39 to 7.67 | 5.0 |
| 7.67 to 8.95 | 9.4 |
| 8.95 to 10.23 | 12.6 |
| 10.23 to 11.51 | 4.7 |
| 11.51 to 12.79 | 1.4 |
| 12.79 to 14.06 | 10.9 |
| 14.06 to 15.34 | 15.3 |
| 15.34 to 16.62 | 7.8 |
| 16.62 to 17.90 | 2.8 |
| 17.90 to 19.18 | 0.0 |
| 19.18 to 20.46 | 0.0 |
| 20.46 to 21.74 | 0.2 |
| 21.74 to 23.01 | 4.8 |
| 23.01 to 24.29 | 2.3 |
| 24.29 to 25.57 | 0.9 |

| Mean free path up to (nm) | Share of the particle conductivity |
| --- | --- |
| 0.12 | 0.4% |
| 0.24 | 3.2% |
| 0.48 | 12.4% |
| 0.96 | 25.9% |
| 1.9 | 36.2% |
| 3.9 | 45.7% |
| 7.7 | 50.6% |
| 15 | 67.6% |
| 31 | 95.6% |

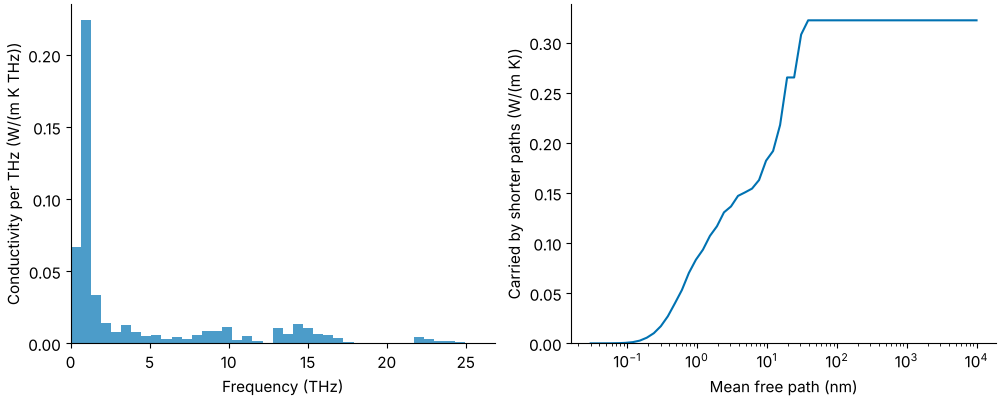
Which phonons of S5 carry the particle part of the conductivity at 300 K, by frequency (left) and accumulated over mean free path (right). Half of it comes from under 1.1 THz, and half from paths shorter than 7.4 nm.

Walls a distance L apart add a rate of about v/L to each mode. This is the mean conductivity with them, taking the terms between branches as unchanged, beside that of an isotopically pure crystal.

| T (K) | Large crystal | L = 10 nm | L = 30 nm | L = 100 nm | L = 1,000 nm | No isotopes |
| --- | --- | --- | --- | --- | --- | --- |
| 100 | 1.04 | 0.472 | 0.622 | 0.807 | 1.01 | 1.05 |
| 300 | 0.706 | 0.585 | 0.638 | 0.678 | 0.703 | 0.708 |
| 600 | 0.625 | 0.582 | 0.604 | 0.618 | 0.624 | 0.626 |

#### Convergence

At 300 K, as means over directions in W/(m K):

| Run | Wave vectors | Range of the constants (Å) | As particles | Between branches | Total |
| --- | --- | --- | --- | --- | --- |
| Main | 60 | 5.55 | 0.322 | 0.384 | 0.706 |
| Coarser mesh | 36 | 5.55 | 0.265 | 0.382 | 0.646 |
| Coarser mesh and shorter range | 36 | 4.56 | 0.261 | 0.382 | 0.643 |

The runs' differences give an error bar on the mean at 300 K. Where the finer mesh gives more, what a mesh misses is taken to go as its spacing.

| Source | Arithmetic | Change (W/(m K)) |
| --- | --- | --- |
| Mesh, carried on to an endless one | (0.706 − 0.646)/(∛(60/36) − 1) | 0.323 |
| Range of the constants | 0.643 − 0.646 | −0.003 |

The root of the sum of their squares is 0.323 W/(m K).

A finite mesh misses the longest sound waves, and relaxation times treat collisions that keep the crystal momentum as if they resisted the flow. Both tend to make the value too low, and leaving out four-phonon scattering and defects makes it too high.

### The polymorph's values

At 300 K the mean is 0.7 ± 0.3 W/(m K). That bar is the mean's alone, and covers the mesh and the range of the third-order constants, but those constants weren't tested against DFT for S5. It doesn't cover the harmonic supercell's size, four-phonon scattering, the shift of frequencies with temperature or defects, which may matter more.

At 300 K S5 conducts 0.883, 0.784 and 0.485 W/(m K) along its conventional axes a, b and c. Half of its particle part comes from mean free paths under 7.4 nm, and grains of 30 nm would bring the mean down to 0.638 W/(m K).

The potential has no spins, so magnetic order, its heat capacity and its coupling to the lattice are left out. In S5 42% of the rms force at 600 K isn't harmonic, so its values at that temperature and above are rough. No separate long-range electric term is added to the phonons, so the splitting of longitudinal from transverse optical modes is missing at Γ and rough near it. The values are for a perfect crystal, and assume that the phase survives at each temperature.



## Powder patterns and thermal motion of polymorph S5

DFT here is VASP in r²SCAN+rVV10.

The phonons here are calculated in the learned interatomic potential that was used for the structure search.

A powder pattern is how a laboratory would recognise the phase. The lines' places follow from the cell by Bragg's law, λ = 2d sin θ, and their strengths from the structure factor F = Σ f·exp(−2π² g·U·g)·exp(2πi g·r), summed over the atoms. Here g is the reciprocal vector of length 1/d, r an atom's place, U its tensor of mean square displacements, and f its scattering strength. For X-rays f starts at the atomic number and falls with sin θ/λ, and for neutrons it's a fixed length, which doesn't grow with the atomic number. Both come from standard tables for neutral, natural atoms. The wavelength is set to λ = 1.5406 Å (copper Kα₁) throughout.

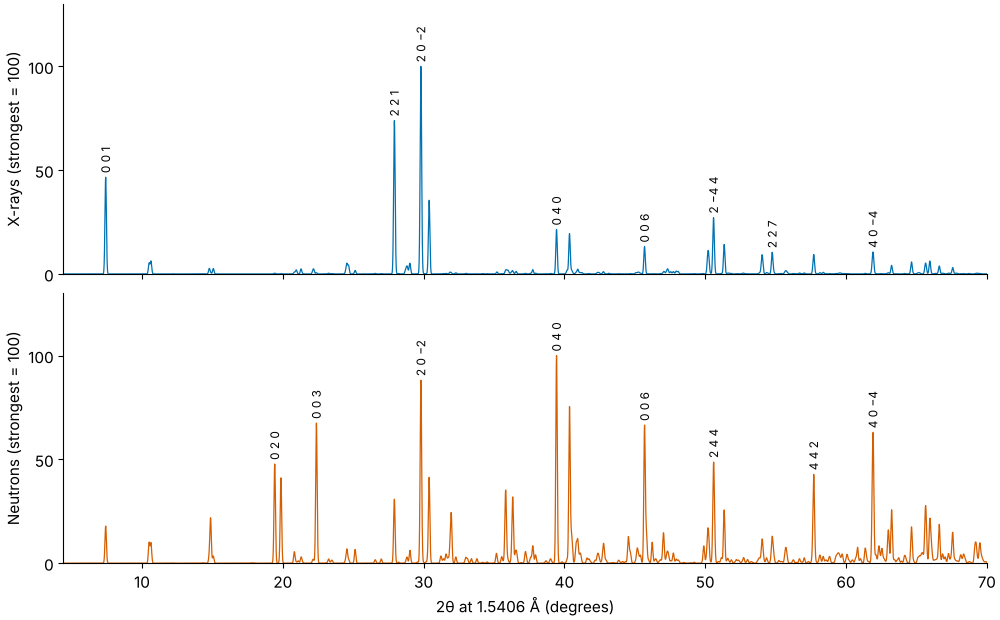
The calculated powder pattern of S5, for X-rays (top) and neutrons (bottom). Lines are given a full width of 0.12°, and some strong peaks are labelled, in the conventional cell of S5, by the reflection that adds the most at their top.

### Polymorph S5

DFT's static cell, in P1, has a = 8.884, b = 9.093 and c = 12.580 Å, with α = 90.0°, β = 70.4° and γ = 90.0°. The thermal strain comes from the learned potential's phonons in twelve strained cells. To first order it is the elastic compliance times Σ E·γ/V, where E is a mode's energy with its zero-point part, γ its Grüneisen tensor and V the volume. At 300 K that gives 0.55%, 0.42% and 0.45% along a, b and c. The cell then has a = 8.933, b = 9.131 and c = 12.637 Å, with α = 90.0°, β = 70.4° and γ = 90.0°, which is 1.4% larger in volume. The fractional coordinates are left as DFT's.

#### Thermal motion

An atom of mass m has U = Σ E·e·e*/(m·ω²), averaged over the mesh's wave vectors and summed over the branches, where E is a mode's energy with its zero-point part and e the atom's part of its eigenvector. These come from the learned potential's harmonic phonons, on a mesh of 8×8×6. A finite mesh misses a little of the longest waves' motion. At 300 K the distinct sites have the following, in Å², with B = 8π²U for the mean.

| Element and Wyckoff letter | x | y | z | Least U | Middle | Greatest | Mean U | B |
| --- | --- | --- | --- | --- | --- | --- | --- | --- |
| O a | 0.0304 | 0.8811 | 0.5082 | 0.0056 | 0.0140 | 0.0175 | 0.0123 | 0.97 |
| O a | 0.5379 | 0.3818 | 0.4952 | 0.0058 | 0.0133 | 0.0166 | 0.0119 | 0.94 |
| O a | 0.4475 | 0.8726 | 0.5126 | 0.0059 | 0.0138 | 0.0169 | 0.0122 | 0.96 |
| O a | 0.9571 | 0.3729 | 0.4989 | 0.0057 | 0.0129 | 0.0167 | 0.0118 | 0.93 |
| O a | 0.8939 | 0.1225 | 0.7009 | 0.0075 | 0.0206 | 0.0252 | 0.0178 | 1.40 |
| O a | 0.5334 | 0.6182 | 0.3070 | 0.0082 | 0.0147 | 0.0215 | 0.0148 | 1.17 |
| O a | 0.4821 | 0.6112 | 0.6988 | 0.0085 | 0.0130 | 0.0274 | 0.0163 | 1.29 |
| O a | 0.1543 | 0.1081 | 0.3058 | 0.0081 | 0.0144 | 0.0346 | 0.0190 | 1.50 |
| O a | 0.3555 | 0.3358 | 0.8397 | 0.0089 | 0.0171 | 0.0215 | 0.0158 | 1.25 |
| O a | 0.1000 | 0.6110 | 0.3050 | 0.0073 | 0.0226 | 0.0319 | 0.0206 | 1.63 |
| O a | 0.8694 | 0.5923 | 0.7026 | 0.0075 | 0.0182 | 0.0215 | 0.0157 | 1.24 |
| O a | 0.6290 | 0.3290 | 0.1851 | 0.0096 | 0.0197 | 0.0224 | 0.0172 | 1.36 |
| O a | 0.9405 | 0.1513 | 0.2105 | 0.0105 | 0.0159 | 0.0394 | 0.0219 | 1.73 |
| O a | 0.1713 | 0.6394 | 0.7781 | 0.0100 | 0.0149 | 0.0391 | 0.0213 | 1.68 |
| O a | 0.8374 | 0.6392 | 0.1930 | 0.0099 | 0.0167 | 0.0239 | 0.0169 | 1.33 |
| O a | 0.1438 | 0.1452 | 0.8120 | 0.0102 | 0.0176 | 0.0269 | 0.0183 | 1.44 |
| O a | 0.4796 | 0.1135 | 0.1290 | 0.0092 | 0.0140 | 0.0368 | 0.0200 | 1.58 |
| O a | 0.6180 | 0.6210 | 0.8907 | 0.0088 | 0.0163 | 0.0259 | 0.0170 | 1.34 |
| O a | 0.3658 | 0.6198 | 0.1293 | 0.0083 | 0.0140 | 0.0273 | 0.0165 | 1.31 |
| O a | 0.6152 | 0.1096 | 0.8635 | 0.0086 | 0.0168 | 0.0382 | 0.0212 | 1.67 |
| O a | 0.8243 | 0.8336 | 0.8226 | 0.0089 | 0.0211 | 0.0320 | 0.0207 | 1.63 |
| O a | 0.6315 | 0.8271 | 0.1564 | 0.0085 | 0.0178 | 0.0205 | 0.0156 | 1.23 |
| O a | 0.4475 | 0.1153 | 0.6995 | 0.0078 | 0.0142 | 0.0264 | 0.0161 | 1.27 |
| O a | 0.1875 | 0.3340 | 0.1705 | 0.0082 | 0.0180 | 0.0204 | 0.0155 | 1.23 |
| O a | 0.8055 | 0.3298 | 0.8523 | 0.0093 | 0.0227 | 0.0250 | 0.0190 | 1.50 |
| O a | 0.5750 | 0.0866 | 0.3061 | 0.0079 | 0.0180 | 0.0271 | 0.0177 | 1.40 |
| O a | 0.3583 | 0.8344 | 0.8284 | 0.0081 | 0.0169 | 0.0179 | 0.0143 | 1.13 |
| O a | 0.1625 | 0.8345 | 0.1663 | 0.0092 | 0.0211 | 0.0268 | 0.0190 | 1.50 |
| O a | 0.2404 | 0.1699 | 0.5202 | 0.0055 | 0.0141 | 0.0191 | 0.0129 | 1.02 |
| O a | 0.7449 | 0.0865 | 0.4957 | 0.0055 | 0.0145 | 0.0181 | 0.0127 | 1.00 |
| O a | 0.7550 | 0.6742 | 0.4804 | 0.0057 | 0.0135 | 0.0189 | 0.0127 | 1.00 |
| O a | 0.2316 | 0.5833 | 0.5098 | 0.0056 | 0.0142 | 0.0189 | 0.0129 | 1.02 |
| Se a | 0.1648 | 0.6472 | 0.1622 | 0.0072 | 0.0081 | 0.0093 | 0.0082 | 0.65 |
| Se a | 0.3203 | 0.1519 | 0.8345 | 0.0073 | 0.0084 | 0.0101 | 0.0086 | 0.68 |
| Se a | 0.6443 | 0.1434 | 0.1673 | 0.0070 | 0.0089 | 0.0102 | 0.0087 | 0.69 |
| Se a | 0.8196 | 0.6487 | 0.8417 | 0.0074 | 0.0085 | 0.0100 | 0.0087 | 0.68 |
| Se a | 0.6610 | 0.6439 | 0.1697 | 0.0074 | 0.0078 | 0.0098 | 0.0083 | 0.66 |
| Se a | 0.8112 | 0.1430 | 0.8460 | 0.0067 | 0.0077 | 0.0101 | 0.0082 | 0.64 |
| Se a | 0.1415 | 0.1519 | 0.1753 | 0.0074 | 0.0079 | 0.0126 | 0.0093 | 0.73 |
| Se a | 0.3302 | 0.6490 | 0.8231 | 0.0076 | 0.0078 | 0.0119 | 0.0091 | 0.72 |
| Ba a | 0.8247 | 0.4027 | 0.3279 | 0.0099 | 0.0117 | 0.0132 | 0.0116 | 0.92 |
| Ba a | 0.1526 | 0.9044 | 0.6794 | 0.0093 | 0.0111 | 0.0134 | 0.0113 | 0.89 |
| Ba a | 0.8282 | 0.8871 | 0.3200 | 0.0088 | 0.0134 | 0.0196 | 0.0139 | 1.10 |
| Ba a | 0.1262 | 0.3824 | 0.6828 | 0.0083 | 0.0115 | 0.0153 | 0.0117 | 0.92 |
| Ba a | 0.4889 | 0.3794 | 0.0067 | 0.0081 | 0.0093 | 0.0141 | 0.0105 | 0.83 |
| Ba a | 0.4815 | 0.8787 | 0.0003 | 0.0079 | 0.0087 | 0.0162 | 0.0109 | 0.86 |
| Ba a | 0.3149 | 0.3827 | 0.3454 | 0.0082 | 0.0103 | 0.0125 | 0.0103 | 0.81 |
| Ba a | 0.6659 | 0.8823 | 0.6616 | 0.0087 | 0.0105 | 0.0121 | 0.0104 | 0.82 |
| Ba a | 0.3270 | 0.8723 | 0.3368 | 0.0079 | 0.0111 | 0.0153 | 0.0114 | 0.90 |
| Ba a | 0.6647 | 0.3670 | 0.6688 | 0.0077 | 0.0109 | 0.0137 | 0.0107 | 0.85 |
| Eu a | 0.4880 | 0.6280 | 0.5073 | 0.0049 | 0.0053 | 0.0081 | 0.0061 | 0.48 |
| Eu a | 0.4937 | 0.1301 | 0.5031 | 0.0050 | 0.0054 | 0.0073 | 0.0059 | 0.47 |
| Eu a | 0.9890 | 0.6310 | 0.5037 | 0.0051 | 0.0051 | 0.0072 | 0.0058 | 0.46 |
| Eu a | 0.9958 | 0.1272 | 0.4988 | 0.0048 | 0.0051 | 0.0076 | 0.0058 | 0.46 |

| T (K) | Mean U of O | Mean U of Se | Mean U of Ba | Mean U of Eu |
| --- | --- | --- | --- | --- |
| 0 | 0.0046 | 0.0016 | 0.0016 | 0.0010 |
| 100 | 0.0071 | 0.0032 | 0.0040 | 0.0022 |
| 200 | 0.0116 | 0.0059 | 0.0076 | 0.0040 |
| 300 | 0.0165 | 0.0086 | 0.0113 | 0.0059 |
| 400 | 0.0215 | 0.0114 | 0.0150 | 0.0078 |
| 600 | 0.0318 | 0.0170 | 0.0224 | 0.0117 |
| 900 | 0.0474 | 0.0255 | 0.0336 | 0.0175 |

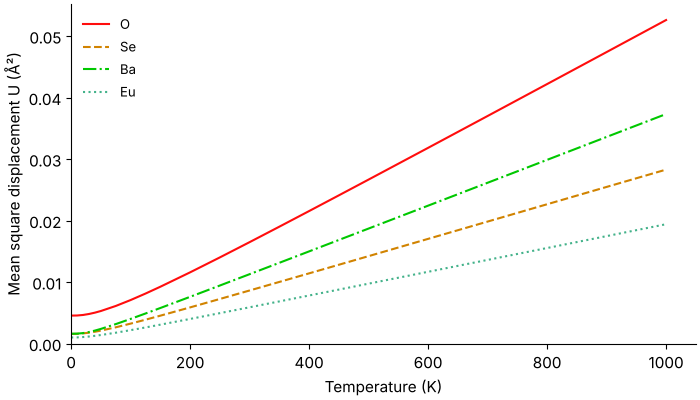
The harmonic mean square displacement along one direction in S5, averaged over directions and over each element's atoms. What remains at 0 K is zero-point motion.

#### The strongest X-ray line, worked through

For 0 0 1, d = 11.9045 Å, so 2θ = 7.42° and sin θ/λ = 0.0420 per Å. Each element's sum is over its atoms in the calculated cell of 54, and holds their phases and thermal factors.

| Element | f (electrons) | Sum, real part | Imaginary part |
| --- | --- | --- | --- |
| O | 7.86 | −2.649 | −0.060 |
| Se | 33.48 | 4.013 | 0.066 |
| Ba | 54.80 | −1.831 | −0.025 |
| Eu | 61.96 | −3.994 | −0.081 |

Adding f times each sum gives |F| = 234.3 electrons. The line's strength is |F|² times the number of equivalent reflections, 2, times the Lorentz and polarisation factor (1 + cos²2θ)/(sin²θ·cos θ) = 474.7. Neutrons have the same form without the factor 1 + cos²2θ.

#### Lines

From 2θ = 3.1° to 70°, 283 distinct reflections reach 1% of the strongest for X-rays or for neutrons. These are the 150 strongest. Reflections that overlap are listed apart.

| h k l | d (Å) | 2θ (°) | Equivalents | X-ray F (electrons) | X-ray strength (strongest = 100) | Neutron F (fm) | Neutron strength (strongest = 100) |
| --- | --- | --- | --- | --- | --- | --- | --- |
| 0 0 1 | 11.9045 | 7.42 | 2 | 234.3 | 100.0 | 21.5 | 17.9 |
| 1 0 0 | 8.4153 | 10.50 | 2 | 110.7 | 11.1 | 22.5 | 9.8 |
| 1 0 1 | 8.3106 | 10.64 | 2 | 122.0 | 13.1 | 22.6 | 9.6 |
| 1 0 −1 | 5.9895 | 14.78 | 2 | 110.8 | 5.6 | 17.5 | 3.0 |
| 0 0 2 | 5.9522 | 14.87 | 2 | 49.6 | 1.1 | 46.8 | 21.3 |
| 1 0 2 | 5.8773 | 15.06 | 2 | 113.4 | 5.6 | 19.0 | 3.4 |
| 0 2 0 | 4.5657 | 19.43 | 2 | 55.4 | 0.8 | 91.2 | 47.8 |
| 2 0 1 | 4.4657 | 19.87 | 2 | 33.8 | 0.3 | 86.5 | 41.1 |
| 0 2 1 | 4.2645 | 20.81 | 2 | 62.0 | 0.9 | 23.8 | 2.9 |
| 0 2 −1 | 4.2614 | 20.83 | 2 | 69.7 | 1.1 | 23.4 | 2.7 |
| 1 0 −2 | 4.2355 | 20.96 | 2 | 137.1 | 4.2 | 10.7 | 0.6 |
| 1 0 3 | 4.1691 | 21.29 | 2 | 155.1 | 5.1 | 23.8 | 2.7 |
| 1 −2 1 | 4.0021 | 22.19 | 2 | 108.4 | 2.3 | 12.0 | 0.6 |
| 0 0 3 | 3.9682 | 22.39 | 2 | 79.8 | 1.2 | 124.5 | 67.5 |
| 0 2 2 | 3.6246 | 24.54 | 2 | 168.0 | 4.5 | 30.9 | 3.5 |
| 0 2 −2 | 3.6208 | 24.57 | 2 | 177.4 | 5.0 | 29.3 | 3.1 |
| 2 0 −1 | 3.6052 | 24.67 | 2 | 184.3 | 5.3 | 17.6 | 1.1 |
| 2 0 3 | 3.5399 | 25.14 | 2 | 154.4 | 3.6 | 43.6 | 6.6 |
| 2 −2 1 | 3.1937 | 27.91 | 2 | 816.1 | 80.6 | 77.9 | 17.3 |
| 2 2 1 | 3.1913 | 27.94 | 2 | 821.2 | 81.5 | 70.2 | 14.0 |
| −1 2 2 | 3.1072 | 28.71 | 2 | 136.6 | 2.1 | 5.0 | 0.1 |
| 1 2 −2 | 3.1031 | 28.75 | 2 | 152.6 | 2.6 | 11.9 | 0.4 |
| 2 −2 0 | 3.0958 | 28.82 | 2 | 186.5 | 3.9 | 30.7 | 2.5 |
| 2 2 0 | 3.0924 | 28.85 | 2 | 183.0 | 3.8 | 10.5 | 0.3 |
| 2 −2 2 | 3.0736 | 29.03 | 2 | 208.6 | 4.8 | 40.0 | 4.2 |
| 2 2 2 | 3.0726 | 29.04 | 2 | 208.4 | 4.8 | 26.1 | 1.8 |
| 0 2 3 | 2.9967 | 29.79 | 2 | 833.5 | 73.2 | 104.6 | 27.6 |
| 2 0 −2 | 2.9947 | 29.81 | 2 | 853.8 | 76.7 | 118.3 | 35.3 |
| 0 2 −3 | 2.9934 | 29.82 | 2 | 831.1 | 72.6 | 105.7 | 28.1 |
| 2 0 4 | 2.9387 | 30.39 | 2 | 868.4 | 76.1 | 129.9 | 41.0 |
| −2 2 1 | 2.8312 | 31.58 | 2 | 59.2 | 0.3 | 31.7 | 2.3 |
| 2 2 −1 | 2.8277 | 31.62 | 2 | 36.9 | 0.1 | 28.6 | 1.8 |
| 3 −1 2 | 2.8053 | 31.88 | 2 | 51.3 | 0.2 | 30.0 | 2.0 |
| 3 0 0 | 2.8051 | 31.88 | 2 | 122.0 | 1.4 | 45.6 | 4.6 |
| 2 2 3 | 2.7977 | 31.96 | 2 | 53.6 | 0.3 | 68.6 | 10.4 |
| 2 −2 3 | 2.7975 | 31.97 | 2 | 69.0 | 0.4 | 65.8 | 9.6 |
| 3 0 3 | 2.7702 | 32.29 | 2 | 115.0 | 1.2 | 37.0 | 3.0 |
| 1 0 −4 | 2.5498 | 35.17 | 2 | 61.6 | 0.3 | 47.8 | 4.2 |
| 3 0 −1 | 2.5463 | 35.22 | 2 | 160.5 | 1.9 | 20.4 | 0.8 |
| 1 0 5 | 2.5235 | 35.55 | 2 | 63.5 | 0.3 | 41.3 | 3.1 |
| −2 2 2 | 2.5057 | 35.81 | 2 | 148.7 | 1.6 | 107.8 | 20.8 |
| 3 0 4 | 2.5031 | 35.85 | 2 | 126.0 | 1.1 | 39.5 | 2.8 |
| 2 2 −2 | 2.5026 | 35.85 | 2 | 143.1 | 1.4 | 91.8 | 15.1 |
| 0 2 4 | 2.4945 | 35.97 | 2 | 169.2 | 2.0 | 25.8 | 1.2 |
| 2 2 4 | 2.4714 | 36.32 | 2 | 134.7 | 1.2 | 81.9 | 11.7 |
| 2 −2 4 | 2.4707 | 36.33 | 2 | 142.3 | 1.4 | 99.0 | 17.1 |
| 1 3 −2 | 2.4702 | 36.34 | 2 | 38.9 | 0.1 | 36.0 | 2.3 |
| 1 3 3 | 2.4591 | 36.51 | 2 | 50.3 | 0.2 | 42.3 | 3.1 |
| 3 1 −1 | 2.4519 | 36.62 | 2 | 45.5 | 0.1 | 42.5 | 3.1 |
| 3 1 4 | 2.4140 | 37.22 | 2 | 60.5 | 0.2 | 47.2 | 3.7 |
| 0 0 5 | 2.3809 | 37.75 | 2 | 265.6 | 4.4 | 71.6 | 8.3 |
| 3 −2 3 | 2.3687 | 37.96 | 2 | 103.8 | 0.7 | 35.1 | 2.0 |
| 0 4 0 | 2.2829 | 39.44 | 2 | 895.9 | 45.9 | 257.9 | 100.0 |
| 0 4 1 | 2.2425 | 40.18 | 2 | 191.4 | 2.0 | 23.7 | 0.8 |
| 0 4 −1 | 2.2415 | 40.20 | 2 | 183.3 | 1.8 | 25.0 | 0.9 |
| 4 0 2 | 2.2329 | 40.36 | 2 | 875.1 | 41.6 | 227.7 | 74.8 |
| −1 2 4 | 2.2274 | 40.47 | 2 | 118.8 | 0.8 | 57.4 | 4.7 |
| −3 2 1 | 2.2250 | 40.51 | 2 | 164.9 | 1.5 | 44.7 | 2.9 |
| 1 2 −4 | 2.2249 | 40.51 | 2 | 125.8 | 0.9 | 57.9 | 4.8 |
| 3 2 −1 | 2.2226 | 40.56 | 2 | 159.5 | 1.4 | 51.7 | 3.8 |
| 1 2 5 | 2.2094 | 40.81 | 2 | 120.6 | 0.8 | 52.1 | 3.8 |
| 1 −2 5 | 2.2078 | 40.84 | 2 | 114.1 | 0.7 | 52.4 | 3.9 |
| −1 3 3 | 2.2065 | 40.86 | 2 | 48.9 | 0.1 | 36.2 | 1.9 |
| 4 0 1 | 2.2022 | 40.95 | 2 | 218.6 | 2.5 | 60.0 | 5.1 |
| 1 4 1 | 2.2011 | 40.97 | 2 | 120.0 | 0.8 | 37.9 | 2.0 |
| 2 −3 4 | 2.1138 | 42.74 | 2 | 54.8 | 0.1 | 41.6 | 2.3 |
| 0 2 5 | 2.1121 | 42.78 | 2 | 72.7 | 0.3 | 50.3 | 3.3 |
| 0 2 −5 | 2.1101 | 42.82 | 2 | 85.7 | 0.3 | 55.5 | 4.0 |
| 2 −4 1 | 2.0333 | 44.52 | 2 | 13.9 | 0.0 | 64.4 | 5.0 |
| 2 4 1 | 2.0321 | 44.55 | 2 | 12.0 | 0.0 | 78.2 | 7.4 |
| −3 2 2 | 2.0277 | 44.65 | 2 | 70.3 | 0.2 | 48.3 | 2.8 |
| 3 2 −2 | 2.0256 | 44.70 | 2 | 43.3 | 0.1 | 42.8 | 2.2 |
| 4 2 2 | 2.0053 | 45.18 | 2 | 65.8 | 0.2 | 59.4 | 4.2 |
| 3 −2 5 | 1.9959 | 45.40 | 2 | 99.6 | 0.4 | 41.3 | 2.0 |
| 4 −2 1 | 1.9843 | 45.69 | 2 | 80.4 | 0.3 | 40.1 | 1.9 |
| 0 0 6 | 1.9841 | 45.69 | 2 | 821.5 | 27.7 | 231.3 | 62.1 |
| 4 2 1 | 1.9828 | 45.72 | 2 | 81.6 | 0.3 | 40.2 | 1.9 |
| 0 4 3 | 1.9797 | 45.80 | 2 | 33.0 | 0.0 | 84.2 | 8.2 |
| 0 4 −3 | 1.9778 | 45.84 | 2 | 34.3 | 0.0 | 81.9 | 7.7 |
| 4 0 −1 | 1.9620 | 46.23 | 2 | 48.5 | 0.1 | 93.8 | 10.0 |
| 4 0 5 | 1.9303 | 47.04 | 2 | 49.5 | 0.1 | 100.2 | 11.1 |
| −2 2 4 | 1.9221 | 47.25 | 2 | 208.2 | 1.7 | 48.2 | 2.5 |
| 1 2 6 | 1.9044 | 47.72 | 2 | 181.1 | 1.2 | 46.7 | 2.3 |
| 1 −2 6 | 1.9031 | 47.75 | 2 | 194.6 | 1.4 | 51.4 | 2.8 |
| 2 0 −5 | 1.8261 | 49.90 | 2 | 45.3 | 0.1 | 90.5 | 8.2 |
| −2 4 2 | 1.8167 | 50.18 | 2 | 679.1 | 15.3 | 105.1 | 10.9 |
| 2 4 −2 | 1.8143 | 50.25 | 2 | 679.1 | 15.3 | 100.6 | 10.0 |
| −4 2 1 | 1.8034 | 50.57 | 2 | 678.9 | 15.0 | 106.2 | 11.0 |
| 2 4 4 | 1.8031 | 50.58 | 2 | 694.9 | 15.8 | 115.0 | 12.9 |
| 2 −4 4 | 1.8025 | 50.60 | 2 | 684.4 | 15.3 | 111.1 | 12.0 |
| 4 2 −1 | 1.8018 | 50.62 | 2 | 680.4 | 15.1 | 100.8 | 9.9 |
| 2 0 7 | 1.8005 | 50.66 | 2 | 35.1 | 0.0 | 83.7 | 6.8 |
| 5 0 3 | 1.7788 | 51.32 | 2 | 132.9 | 0.6 | 58.2 | 3.2 |
| 4 −2 5 | 1.7780 | 51.35 | 2 | 685.7 | 14.8 | 109.5 | 11.4 |
| 4 2 5 | 1.7779 | 51.35 | 2 | 691.6 | 15.1 | 107.4 | 11.0 |
| −2 2 5 | 1.6963 | 54.01 | 2 | 635.6 | 11.4 | 84.2 | 6.2 |
| 2 2 −5 | 1.6948 | 54.07 | 2 | 638.5 | 11.4 | 86.8 | 6.6 |
| 2 2 7 | 1.6754 | 54.75 | 2 | 639.0 | 11.1 | 77.0 | 5.1 |
| 2 −2 7 | 1.6746 | 54.77 | 2 | 634.6 | 11.0 | 77.9 | 5.2 |
| 0 4 5 | 1.6487 | 55.71 | 2 | 208.9 | 1.1 | 68.2 | 3.9 |
| 0 4 −5 | 1.6469 | 55.77 | 2 | 217.1 | 1.2 | 69.1 | 4.0 |
| 4 0 7 | 1.6134 | 57.03 | 2 | 209.4 | 1.1 | 56.6 | 2.6 |
| 4 −4 2 | 1.5969 | 57.68 | 2 | 669.0 | 10.8 | 171.6 | 23.3 |
| 4 4 2 | 1.5957 | 57.73 | 2 | 691.6 | 11.6 | 174.7 | 24.1 |
| 4 −4 1 | 1.5857 | 58.13 | 2 | 185.6 | 0.8 | 56.5 | 2.5 |
| 2 0 8 | 1.5793 | 58.38 | 2 | 20.6 | 0.0 | 56.4 | 2.5 |
| 1 0 −7 | 1.5679 | 58.85 | 2 | 90.1 | 0.2 | 53.3 | 2.2 |
| 5 3 2 | 1.5384 | 60.09 | 2 | 69.0 | 0.1 | 54.2 | 2.2 |
| 0 6 0 | 1.5219 | 60.81 | 2 | 66.5 | 0.1 | 90.8 | 6.0 |
| 0 6 1 | 1.5098 | 61.35 | 2 | 92.1 | 0.2 | 61.5 | 2.7 |
| 0 6 −1 | 1.5094 | 61.37 | 2 | 102.4 | 0.2 | 57.3 | 2.4 |
| 0 4 6 | 1.4983 | 61.87 | 2 | 650.0 | 8.7 | 178.6 | 22.7 |
| 4 0 −4 | 1.4974 | 61.92 | 2 | 662.1 | 9.1 | 197.2 | 27.6 |
| 0 4 −6 | 1.4967 | 61.95 | 2 | 647.7 | 8.7 | 181.3 | 23.3 |
| −4 4 1 | 1.4888 | 62.31 | 2 | 18.6 | 0.0 | 62.4 | 2.7 |
| 6 0 3 | 1.4886 | 62.33 | 2 | 28.8 | 0.0 | 75.7 | 4.0 |
| 4 4 −1 | 1.4871 | 62.40 | 2 | 40.3 | 0.0 | 57.4 | 2.3 |
| 5 −2 6 | 1.4841 | 62.54 | 2 | 23.5 | 0.0 | 54.2 | 2.1 |
| 5 2 6 | 1.4839 | 62.54 | 2 | 15.2 | 0.0 | 55.5 | 2.2 |
| 6 0 2 | 1.4805 | 62.70 | 2 | 4.0 | 0.0 | 52.3 | 1.9 |
| 3 5 4 | 1.4753 | 62.95 | 2 | 19.2 | 0.0 | 52.0 | 1.9 |
| 0 6 2 | 1.4749 | 62.97 | 2 | 112.6 | 0.3 | 51.2 | 1.8 |
| 0 6 −2 | 1.4741 | 63.01 | 2 | 130.1 | 0.3 | 52.3 | 1.9 |
| 4 −4 5 | 1.4741 | 63.01 | 2 | 15.8 | 0.0 | 65.5 | 3.0 |
| 4 4 5 | 1.4739 | 63.02 | 2 | 44.8 | 0.0 | 67.5 | 3.1 |
| 6 0 4 | 1.4736 | 63.03 | 2 | 34.2 | 0.0 | 54.1 | 2.0 |
| 4 0 8 | 1.4693 | 63.24 | 2 | 666.1 | 8.7 | 187.7 | 24.3 |
| 2 −6 1 | 1.4409 | 64.63 | 2 | 584.0 | 6.4 | 116.2 | 9.0 |
| 2 6 1 | 1.4402 | 64.67 | 2 | 597.2 | 6.7 | 118.8 | 9.4 |
| −2 4 5 | 1.4269 | 65.34 | 2 | 25.4 | 0.0 | 70.5 | 3.3 |
| 2 4 −5 | 1.4251 | 65.44 | 2 | 38.2 | 0.0 | 75.3 | 3.7 |
| 0 6 3 | 1.4215 | 65.62 | 2 | 592.8 | 6.4 | 144.0 | 13.5 |
| 0 6 −3 | 1.4205 | 65.68 | 2 | 589.4 | 6.3 | 147.0 | 14.1 |
| 6 −2 3 | 1.4156 | 65.93 | 2 | 599.0 | 6.5 | 123.3 | 9.9 |
| 6 2 3 | 1.4149 | 65.97 | 2 | 606.7 | 6.6 | 114.2 | 8.4 |
| 2 4 7 | 1.4142 | 66.01 | 2 | 32.0 | 0.0 | 65.9 | 2.8 |
| 2 −4 7 | 1.4132 | 66.06 | 2 | 17.0 | 0.0 | 67.1 | 2.9 |
| −5 3 1 | 1.4128 | 66.08 | 2 | 21.0 | 0.0 | 54.1 | 1.9 |
| 5 4 3 | 1.4027 | 66.62 | 2 | 130.9 | 0.3 | 64.0 | 2.6 |
| 6 0 0 | 1.4025 | 66.63 | 2 | 606.3 | 6.5 | 138.8 | 12.3 |
| 5 −3 6 | 1.3949 | 67.04 | 2 | 62.8 | 0.1 | 53.9 | 1.8 |
| 5 0 −3 | 1.3908 | 67.27 | 2 | 201.5 | 0.7 | 81.6 | 4.2 |
| 6 0 6 | 1.3851 | 67.58 | 2 | 618.5 | 6.5 | 146.8 | 13.5 |
| −5 1 3 | 1.3752 | 68.13 | 2 | 76.1 | 0.1 | 65.4 | 2.7 |
| −2 6 2 | 1.3575 | 69.14 | 2 | 86.6 | 0.1 | 102.1 | 6.3 |
| −2 2 7 | 1.3563 | 69.21 | 2 | 30.4 | 0.0 | 58.8 | 2.1 |
| 2 6 −2 | 1.3560 | 69.23 | 2 | 88.5 | 0.1 | 77.9 | 3.7 |
| 2 2 −7 | 1.3553 | 69.27 | 2 | 44.5 | 0.0 | 60.8 | 2.2 |
| 2 6 4 | 1.3516 | 69.49 | 2 | 84.8 | 0.1 | 70.4 | 3.0 |
| 2 −6 4 | 1.3512 | 69.51 | 2 | 83.1 | 0.1 | 94.9 | 5.4 |

### Limits

As a test, six supercells were drawn from the harmonic phonons' own distribution of displacements, with zero-point motion. This is the rms force that the harmonic constants miss in them, as a share of the whole, at the first of 100, 300 and 600 K where it passes 40%. The test's supercell is smaller than the phonons', and has harmonic constants of its own. A large share need not shift an element's mean frequency much.

| T (K) | All atoms of S5 | O | Se | Ba | Eu |
| --- | --- | --- | --- | --- | --- |
| 600 | 42% | 46% | 37% | 48% | 29% |

Texture, absorption, anomalous scattering and diffuse scattering are left out. The neutron pattern is the nuclei's alone, with no magnetic lines. Neutrons are strongly absorbed by natural Eu, and that absorption is left out. In S5 42% of the rms force at 600 K isn't harmonic, so its values at that temperature and above are rough. No separate long-range electric term is added to the phonons, so the splitting of longitudinal from transverse optical modes is missing at Γ and rough near it.

DFT did not finish relaxing S5, so its peaks' angles, and their shifts in the learned potential's cell, are for a cell that isn't at DFT's minimum.

## Local structure and the atoms' vibrations of polymorph S5

The phonons here are calculated in the learned interatomic potential that was used for the structure search.

Total scattering and X-ray absorption fine structure see distances between atoms, blurred by vibration. Neighbours tend to move together, so the blur is less than their separate motions would give. For two atoms joined by the unit vector d, the mean square relative displacement is σ² = d·U₁·d + d·U₂·d − 2⟨(d·u₁)(d·u₂)⟩, where U is an atom's own mean square displacement and the last term is summed over all the phonons with their phases.

### Polymorph S5

The phonons are the learned potential's, from a supercell of 2430 atoms and a mesh of 8×8×6 wave vectors. Distances are those of its static structure, with no thermal expansion.

#### Near contacts

Each row is a set of contacts that symmetry makes equal, in the first shell of its two elements. Two elements are listed if their shortest distance is within 1.25 times the larger of their nearest-neighbour distances. A shell ends at the widest gap in their distances that begins within 1.35 times the shortest. σ² is in Å². The last column is the share of the two atoms' separate motion at 300 K that their moving together removes.

| Pair | Length (Å) | In the primitive cell | σ² at 20 K | σ² at 100 K | σ² at 200 K | σ² at 300 K | σ² at 450 K | σ² at 600 K | Correlation |
| --- | --- | --- | --- | --- | --- | --- | --- | --- | --- |
| Se–O | 1.673 | 1 | 0.0016 | 0.0016 | 0.0016 | 0.0016 | 0.0018 | 0.0021 | 92% |
| Se–O | 1.675 | 1 | 0.0016 | 0.0016 | 0.0016 | 0.0017 | 0.0019 | 0.0021 | 91% |
| Se–O | 1.676 | 1 | 0.0016 | 0.0016 | 0.0016 | 0.0017 | 0.0019 | 0.0022 | 92% |
| Se–O | 1.677 | 1 | 0.0016 | 0.0016 | 0.0016 | 0.0017 | 0.0019 | 0.0022 | 92% |
| Se–O | 1.684 | 1 | 0.0016 | 0.0016 | 0.0016 | 0.0017 | 0.0019 | 0.0023 | 90% |
| Se–O | 1.688 | 1 | 0.0016 | 0.0016 | 0.0017 | 0.0017 | 0.0020 | 0.0023 | 90% |
| Se–O | 1.689 | 1 | 0.0016 | 0.0016 | 0.0017 | 0.0017 | 0.0020 | 0.0023 | 89% |
| Se–O | 1.690 | 1 | 0.0016 | 0.0016 | 0.0017 | 0.0017 | 0.0020 | 0.0023 | 91% |
| Se–O | 1.690 | 1 | 0.0016 | 0.0016 | 0.0017 | 0.0018 | 0.0020 | 0.0023 | 89% |
| Se–O | 1.691 | 1 | 0.0016 | 0.0016 | 0.0017 | 0.0018 | 0.0020 | 0.0023 | 91% |
| Se–O | 1.691 | 1 | 0.0016 | 0.0016 | 0.0017 | 0.0018 | 0.0020 | 0.0023 | 90% |
| Se–O | 1.692 | 1 | 0.0016 | 0.0017 | 0.0017 | 0.0018 | 0.0020 | 0.0024 | 91% |
| Se–O | 1.693 | 1 | 0.0016 | 0.0017 | 0.0017 | 0.0018 | 0.0020 | 0.0023 | 90% |
| Se–O | 1.693 | 1 | 0.0016 | 0.0017 | 0.0017 | 0.0018 | 0.0020 | 0.0023 | 91% |
| Se–O | 1.694 | 1 | 0.0016 | 0.0017 | 0.0017 | 0.0018 | 0.0020 | 0.0024 | 90% |
| Se–O | 1.696 | 1 | 0.0017 | 0.0017 | 0.0017 | 0.0018 | 0.0020 | 0.0023 | 89% |
| Se–O | 1.711 | 1 | 0.0017 | 0.0017 | 0.0017 | 0.0019 | 0.0021 | 0.0025 | 89% |
| Se–O | 1.712 | 1 | 0.0017 | 0.0017 | 0.0018 | 0.0019 | 0.0021 | 0.0025 | 91% |
| Se–O | 1.713 | 1 | 0.0017 | 0.0017 | 0.0018 | 0.0019 | 0.0022 | 0.0025 | 88% |
| Se–O | 1.716 | 1 | 0.0017 | 0.0017 | 0.0018 | 0.0019 | 0.0022 | 0.0026 | 89% |
| Se–O | 1.718 | 1 | 0.0017 | 0.0017 | 0.0018 | 0.0019 | 0.0022 | 0.0026 | 87% |
| Se–O | 1.718 | 1 | 0.0017 | 0.0017 | 0.0018 | 0.0019 | 0.0022 | 0.0026 | 91% |
| Se–O | 1.720 | 1 | 0.0017 | 0.0018 | 0.0018 | 0.0019 | 0.0022 | 0.0026 | 89% |
| Se–O | 1.720 | 1 | 0.0017 | 0.0018 | 0.0018 | 0.0019 | 0.0022 | 0.0026 | 88% |
| Ba–O | 2.666 | 1 | 0.0052 | 0.0062 | 0.0091 | 0.0125 | 0.0180 | 0.0237 | 49% |
| Ba–O | 2.671 | 1 | 0.0042 | 0.0050 | 0.0073 | 0.0099 | 0.0142 | 0.0186 | 57% |
| Ba–O | 2.674 | 1 | 0.0042 | 0.0050 | 0.0072 | 0.0099 | 0.0141 | 0.0185 | 52% |
| Ba–O | 2.676 | 1 | 0.0052 | 0.0062 | 0.0090 | 0.0125 | 0.0180 | 0.0236 | 52% |
| Ba–O | 2.677 | 1 | 0.0053 | 0.0063 | 0.0092 | 0.0127 | 0.0184 | 0.0241 | 48% |
| Ba–O | 2.683 | 1 | 0.0044 | 0.0053 | 0.0077 | 0.0105 | 0.0151 | 0.0198 | 52% |
| Ba–O | 2.700 | 1 | 0.0053 | 0.0066 | 0.0099 | 0.0138 | 0.0199 | 0.0262 | 46% |
| Ba–O | 2.704 | 1 | 0.0042 | 0.0051 | 0.0075 | 0.0103 | 0.0147 | 0.0192 | 58% |
| Ba–O | 2.705 | 1 | 0.0055 | 0.0068 | 0.0102 | 0.0141 | 0.0205 | 0.0269 | 47% |
| Ba–O | 2.711 | 1 | 0.0047 | 0.0055 | 0.0079 | 0.0108 | 0.0154 | 0.0202 | 66% |
| Ba–O | 2.713 | 1 | 0.0047 | 0.0057 | 0.0085 | 0.0117 | 0.0168 | 0.0221 | 49% |
| Ba–O | 2.719 | 1 | 0.0055 | 0.0069 | 0.0104 | 0.0146 | 0.0211 | 0.0278 | 44% |
| Ba–O | 2.720 | 1 | 0.0057 | 0.0073 | 0.0113 | 0.0158 | 0.0230 | 0.0303 | 45% |
| Ba–O | 2.721 | 1 | 0.0058 | 0.0073 | 0.0113 | 0.0158 | 0.0229 | 0.0302 | 44% |
| Ba–O | 2.725 | 1 | 0.0048 | 0.0055 | 0.0079 | 0.0109 | 0.0156 | 0.0204 | 61% |
| Ba–O | 2.727 | 1 | 0.0049 | 0.0057 | 0.0082 | 0.0112 | 0.0161 | 0.0211 | 64% |
| Ba–O | 2.732 | 1 | 0.0049 | 0.0056 | 0.0081 | 0.0111 | 0.0160 | 0.0209 | 61% |
| Ba–O | 2.735 | 1 | 0.0059 | 0.0074 | 0.0114 | 0.0159 | 0.0232 | 0.0305 | 36% |
| Ba–O | 2.735 | 1 | 0.0057 | 0.0069 | 0.0105 | 0.0146 | 0.0211 | 0.0278 | 37% |
| Ba–O | 2.735 | 1 | 0.0049 | 0.0059 | 0.0087 | 0.0120 | 0.0172 | 0.0226 | 64% |
| Ba–O | 2.738 | 1 | 0.0046 | 0.0055 | 0.0081 | 0.0112 | 0.0161 | 0.0211 | 57% |
| Ba–O | 2.739 | 1 | 0.0045 | 0.0055 | 0.0083 | 0.0114 | 0.0164 | 0.0215 | 57% |
| Ba–O | 2.741 | 1 | 0.0059 | 0.0075 | 0.0115 | 0.0162 | 0.0236 | 0.0310 | 38% |
| Ba–O | 2.744 | 1 | 0.0050 | 0.0058 | 0.0083 | 0.0115 | 0.0164 | 0.0216 | 60% |
| Ba–O | 2.755 | 1 | 0.0050 | 0.0060 | 0.0088 | 0.0122 | 0.0175 | 0.0230 | 51% |
| Ba–O | 2.757 | 1 | 0.0062 | 0.0079 | 0.0123 | 0.0173 | 0.0251 | 0.0332 | 34% |
| Ba–O | 2.761 | 1 | 0.0055 | 0.0069 | 0.0106 | 0.0149 | 0.0217 | 0.0285 | 54% |
| Ba–O | 2.763 | 1 | 0.0053 | 0.0066 | 0.0102 | 0.0142 | 0.0206 | 0.0271 | 50% |
| Ba–O | 2.775 | 1 | 0.0051 | 0.0063 | 0.0095 | 0.0131 | 0.0190 | 0.0250 | 56% |
| Ba–O | 2.777 | 1 | 0.0061 | 0.0080 | 0.0124 | 0.0175 | 0.0256 | 0.0337 | 33% |
| Ba–O | 2.780 | 1 | 0.0064 | 0.0082 | 0.0129 | 0.0182 | 0.0266 | 0.0351 | 30% |
| Ba–O | 2.788 | 1 | 0.0049 | 0.0063 | 0.0097 | 0.0136 | 0.0196 | 0.0258 | 44% |
| Ba–O | 2.791 | 1 | 0.0055 | 0.0071 | 0.0111 | 0.0156 | 0.0227 | 0.0299 | 42% |
| Ba–O | 2.794 | 1 | 0.0053 | 0.0068 | 0.0105 | 0.0147 | 0.0214 | 0.0281 | 49% |
| Ba–O | 2.798 | 1 | 0.0050 | 0.0063 | 0.0096 | 0.0134 | 0.0194 | 0.0255 | 41% |
| Ba–O | 2.821 | 1 | 0.0067 | 0.0092 | 0.0148 | 0.0211 | 0.0308 | 0.0408 | 29% |
| Ba–O | 2.828 | 1 | 0.0057 | 0.0078 | 0.0123 | 0.0174 | 0.0253 | 0.0334 | 36% |
| Ba–O | 2.829 | 1 | 0.0057 | 0.0073 | 0.0113 | 0.0159 | 0.0231 | 0.0304 | 46% |
| Ba–O | 2.852 | 1 | 0.0059 | 0.0076 | 0.0119 | 0.0167 | 0.0244 | 0.0321 | 40% |
| Ba–O | 2.853 | 1 | 0.0056 | 0.0075 | 0.0119 | 0.0168 | 0.0244 | 0.0322 | 42% |
| Ba–O | 2.855 | 1 | 0.0058 | 0.0078 | 0.0123 | 0.0174 | 0.0254 | 0.0335 | 45% |
| Ba–O | 2.857 | 1 | 0.0061 | 0.0078 | 0.0122 | 0.0172 | 0.0250 | 0.0330 | 46% |
| Ba–O | 2.858 | 1 | 0.0059 | 0.0075 | 0.0118 | 0.0166 | 0.0242 | 0.0319 | 36% |
| Ba–O | 2.863 | 1 | 0.0062 | 0.0092 | 0.0150 | 0.0215 | 0.0315 | 0.0417 | 36% |
| Ba–O | 2.871 | 1 | 0.0063 | 0.0091 | 0.0150 | 0.0214 | 0.0314 | 0.0415 | 32% |
| Ba–O | 2.877 | 1 | 0.0062 | 0.0079 | 0.0125 | 0.0177 | 0.0257 | 0.0340 | 42% |
| Ba–O | 2.881 | 1 | 0.0074 | 0.0108 | 0.0180 | 0.0259 | 0.0381 | 0.0505 | 15% |
| Ba–O | 2.882 | 1 | 0.0061 | 0.0083 | 0.0133 | 0.0189 | 0.0276 | 0.0365 | 39% |
| Ba–O | 2.898 | 1 | 0.0063 | 0.0086 | 0.0138 | 0.0196 | 0.0287 | 0.0379 | 31% |
| Ba–O | 2.909 | 1 | 0.0065 | 0.0093 | 0.0152 | 0.0217 | 0.0318 | 0.0421 | 37% |
| Ba–O | 2.923 | 1 | 0.0065 | 0.0093 | 0.0153 | 0.0219 | 0.0321 | 0.0424 | 31% |
| Ba–O | 2.930 | 1 | 0.0068 | 0.0100 | 0.0167 | 0.0240 | 0.0352 | 0.0466 | 30% |
| Ba–O | 2.934 | 1 | 0.0067 | 0.0092 | 0.0151 | 0.0216 | 0.0316 | 0.0418 | 30% |
| Ba–O | 2.935 | 1 | 0.0069 | 0.0105 | 0.0177 | 0.0256 | 0.0376 | 0.0498 | 28% |
| Ba–O | 2.945 | 1 | 0.0074 | 0.0113 | 0.0192 | 0.0278 | 0.0409 | 0.0542 | 32% |
| Ba–O | 2.952 | 1 | 0.0067 | 0.0099 | 0.0166 | 0.0238 | 0.0350 | 0.0463 | 31% |
| Ba–O | 2.953 | 1 | 0.0074 | 0.0117 | 0.0199 | 0.0288 | 0.0424 | 0.0562 | 23% |
| Ba–O | 2.957 | 1 | 0.0070 | 0.0097 | 0.0159 | 0.0228 | 0.0335 | 0.0443 | 31% |
| Ba–O | 2.963 | 1 | 0.0073 | 0.0113 | 0.0192 | 0.0278 | 0.0409 | 0.0542 | 23% |
| Ba–O | 2.970 | 1 | 0.0075 | 0.0123 | 0.0213 | 0.0309 | 0.0456 | 0.0605 | 23% |
| Ba–O | 2.971 | 1 | 0.0071 | 0.0100 | 0.0165 | 0.0237 | 0.0348 | 0.0461 | 32% |
| Ba–O | 2.985 | 1 | 0.0069 | 0.0101 | 0.0169 | 0.0243 | 0.0357 | 0.0472 | 20% |
| Ba–O | 2.990 | 1 | 0.0066 | 0.0099 | 0.0166 | 0.0239 | 0.0351 | 0.0464 | 20% |
| Ba–O | 2.994 | 1 | 0.0073 | 0.0115 | 0.0197 | 0.0285 | 0.0420 | 0.0556 | 26% |
| Ba–O | 3.005 | 1 | 0.0082 | 0.0146 | 0.0258 | 0.0376 | 0.0556 | 0.0738 | 5% |
| Ba–O | 3.022 | 1 | 0.0079 | 0.0125 | 0.0213 | 0.0308 | 0.0455 | 0.0603 | −3% |
| Ba–O | 3.047 | 1 | 0.0084 | 0.0137 | 0.0240 | 0.0349 | 0.0516 | 0.0684 | 14% |
| Ba–O | 3.057 | 1 | 0.0077 | 0.0121 | 0.0207 | 0.0299 | 0.0441 | 0.0584 | −3% |
| Ba–O | 3.080 | 1 | 0.0077 | 0.0127 | 0.0220 | 0.0319 | 0.0471 | 0.0625 | 10% |
| Ba–O | 3.088 | 1 | 0.0096 | 0.0189 | 0.0343 | 0.0503 | 0.0748 | 0.0993 | −9% |
| Ba–O | 3.116 | 1 | 0.0068 | 0.0102 | 0.0170 | 0.0243 | 0.0358 | 0.0473 | −3% |
| Ba–O | 3.129 | 1 | 0.0071 | 0.0110 | 0.0185 | 0.0267 | 0.0392 | 0.0520 | −3% |
| Ba–O | 3.137 | 1 | 0.0067 | 0.0101 | 0.0168 | 0.0242 | 0.0355 | 0.0470 | 10% |
| Ba–O | 3.139 | 1 | 0.0077 | 0.0131 | 0.0226 | 0.0328 | 0.0484 | 0.0642 | −7% |
| Ba–O | 3.141 | 1 | 0.0074 | 0.0113 | 0.0191 | 0.0275 | 0.0405 | 0.0536 | 13% |
| Ba–O | 3.145 | 1 | 0.0081 | 0.0138 | 0.0243 | 0.0353 | 0.0522 | 0.0692 | −1% |
| Ba–O | 3.151 | 1 | 0.0073 | 0.0112 | 0.0189 | 0.0272 | 0.0400 | 0.0530 | −5% |
| Ba–O | 3.153 | 1 | 0.0079 | 0.0140 | 0.0246 | 0.0358 | 0.0529 | 0.0702 | 3% |
| Ba–O | 3.160 | 1 | 0.0074 | 0.0115 | 0.0195 | 0.0282 | 0.0415 | 0.0550 | −6% |
| Ba–O | 3.206 | 1 | 0.0098 | 0.0203 | 0.0372 | 0.0547 | 0.0812 | 0.1080 | −11% |
| Ba–O | 3.212 | 1 | 0.0090 | 0.0157 | 0.0277 | 0.0405 | 0.0600 | 0.0796 | 6% |
| Ba–O | 3.253 | 1 | 0.0075 | 0.0122 | 0.0210 | 0.0304 | 0.0448 | 0.0594 | 2% |
| Ba–O | 3.305 | 1 | 0.0078 | 0.0136 | 0.0237 | 0.0344 | 0.0508 | 0.0674 | −14% |
| Ba–O | 3.311 | 1 | 0.0077 | 0.0122 | 0.0210 | 0.0304 | 0.0448 | 0.0594 | 2% |
| Ba–O | 3.316 | 1 | 0.0097 | 0.0206 | 0.0378 | 0.0556 | 0.0827 | 0.1099 | −17% |
| Ba–O | 3.340 | 1 | 0.0082 | 0.0148 | 0.0261 | 0.0381 | 0.0564 | 0.0749 | −5% |
| Ba–O | 3.345 | 1 | 0.0079 | 0.0144 | 0.0253 | 0.0369 | 0.0545 | 0.0723 | −15% |
| Ba–O | 3.356 | 1 | 0.0070 | 0.0116 | 0.0200 | 0.0289 | 0.0425 | 0.0564 | 1% |
| Ba–O | 3.358 | 1 | 0.0080 | 0.0144 | 0.0255 | 0.0372 | 0.0551 | 0.0731 | −11% |
| Ba–O | 3.366 | 1 | 0.0084 | 0.0160 | 0.0287 | 0.0419 | 0.0622 | 0.0825 | −11% |
| Ba–O | 3.416 | 1 | 0.0085 | 0.0156 | 0.0278 | 0.0406 | 0.0602 | 0.0799 | −12% |
| Ba–O | 3.422 | 1 | 0.0078 | 0.0141 | 0.0248 | 0.0361 | 0.0534 | 0.0708 | −10% |
| Ba–O | 3.428 | 1 | 0.0079 | 0.0142 | 0.0249 | 0.0363 | 0.0536 | 0.0711 | −15% |
| Ba–O | 3.446 | 1 | 0.0071 | 0.0115 | 0.0197 | 0.0285 | 0.0420 | 0.0556 | 3% |
| Ba–O | 3.452 | 1 | 0.0083 | 0.0144 | 0.0252 | 0.0368 | 0.0544 | 0.0722 | −2% |
| Ba–O | 3.484 | 1 | 0.0071 | 0.0119 | 0.0203 | 0.0293 | 0.0433 | 0.0573 | −9% |
| Ba–O | 3.492 | 1 | 0.0085 | 0.0159 | 0.0283 | 0.0413 | 0.0612 | 0.0813 | −13% |
| Ba–O | 3.501 | 1 | 0.0073 | 0.0122 | 0.0210 | 0.0304 | 0.0448 | 0.0594 | −9% |
| Ba–O | 3.507 | 1 | 0.0084 | 0.0153 | 0.0272 | 0.0397 | 0.0588 | 0.0780 | −9% |
| Ba–O | 3.513 | 1 | 0.0102 | 0.0227 | 0.0420 | 0.0619 | 0.0921 | 0.1224 | −24% |
| Ba–O | 3.526 | 1 | 0.0072 | 0.0122 | 0.0209 | 0.0303 | 0.0447 | 0.0592 | −10% |
| Ba–O | 3.556 | 1 | 0.0067 | 0.0106 | 0.0177 | 0.0255 | 0.0375 | 0.0496 | −2% |
| Eu–O | 2.241 | 1 | 0.0028 | 0.0029 | 0.0035 | 0.0043 | 0.0057 | 0.0073 | 60% |
| Eu–O | 2.250 | 1 | 0.0028 | 0.0030 | 0.0036 | 0.0044 | 0.0059 | 0.0076 | 60% |
| Eu–O | 2.261 | 1 | 0.0029 | 0.0031 | 0.0037 | 0.0046 | 0.0062 | 0.0080 | 59% |
| Eu–O | 2.264 | 1 | 0.0029 | 0.0031 | 0.0038 | 0.0047 | 0.0064 | 0.0081 | 59% |
| Eu–O | 2.264 | 1 | 0.0029 | 0.0031 | 0.0037 | 0.0047 | 0.0063 | 0.0081 | 57% |
| Eu–O | 2.270 | 1 | 0.0029 | 0.0031 | 0.0038 | 0.0048 | 0.0064 | 0.0082 | 56% |
| Eu–O | 2.278 | 1 | 0.0029 | 0.0031 | 0.0037 | 0.0047 | 0.0063 | 0.0081 | 57% |
| Eu–O | 2.281 | 1 | 0.0029 | 0.0031 | 0.0038 | 0.0048 | 0.0065 | 0.0083 | 56% |
| Eu–O | 2.282 | 1 | 0.0030 | 0.0033 | 0.0040 | 0.0051 | 0.0069 | 0.0089 | 55% |
| Eu–O | 2.284 | 1 | 0.0030 | 0.0032 | 0.0039 | 0.0050 | 0.0068 | 0.0087 | 55% |
| Eu–O | 2.286 | 1 | 0.0030 | 0.0033 | 0.0040 | 0.0051 | 0.0069 | 0.0088 | 54% |
| Eu–O | 2.289 | 1 | 0.0031 | 0.0033 | 0.0041 | 0.0052 | 0.0071 | 0.0092 | 54% |
| Eu–O | 2.309 | 1 | 0.0030 | 0.0033 | 0.0041 | 0.0052 | 0.0071 | 0.0092 | 52% |
| Eu–O | 2.324 | 1 | 0.0032 | 0.0035 | 0.0044 | 0.0057 | 0.0078 | 0.0100 | 51% |
| Eu–O | 2.336 | 1 | 0.0032 | 0.0035 | 0.0044 | 0.0057 | 0.0078 | 0.0101 | 48% |
| Eu–O | 2.338 | 1 | 0.0033 | 0.0036 | 0.0046 | 0.0059 | 0.0082 | 0.0106 | 49% |
| Eu–O | 2.349 | 1 | 0.0030 | 0.0033 | 0.0042 | 0.0054 | 0.0074 | 0.0095 | 68% |
| Eu–O | 2.352 | 1 | 0.0027 | 0.0031 | 0.0041 | 0.0053 | 0.0073 | 0.0094 | 64% |
| Eu–O | 2.353 | 1 | 0.0029 | 0.0032 | 0.0041 | 0.0053 | 0.0074 | 0.0095 | 66% |
| Eu–O | 2.353 | 1 | 0.0028 | 0.0031 | 0.0041 | 0.0053 | 0.0072 | 0.0093 | 67% |
| Eu–O | 2.368 | 1 | 0.0032 | 0.0034 | 0.0043 | 0.0056 | 0.0077 | 0.0099 | 69% |
| Eu–O | 2.372 | 1 | 0.0029 | 0.0032 | 0.0043 | 0.0056 | 0.0077 | 0.0100 | 64% |
| Eu–O | 2.377 | 1 | 0.0028 | 0.0032 | 0.0044 | 0.0058 | 0.0081 | 0.0105 | 62% |
| Eu–O | 2.400 | 1 | 0.0032 | 0.0036 | 0.0049 | 0.0064 | 0.0090 | 0.0116 | 62% |

Where a shell is narrow, a measurement sees its thermal σ² and the static variance of its lengths added together. By kind, and split at any gap of over 0.2 Å, these are:

| Pair | Contacts in the primitive cell | Mean length (Å) | Static variance (Å²) | Thermal σ² at 20 K (Å²) | At 300 K | Range of lengths (Å) | Range of σ² at 300 K |
| --- | --- | --- | --- | --- | --- | --- | --- |
| Se–O | 24 | 1.697 | 0.0002 | 0.0017 | 0.0018 | 1.673 to 1.720 | 0.0016 to 0.0019 |
| Ba–O | 102 | 2.987 | 0.0677 | 0.0066 | 0.0240 | 2.666 to 3.556 | 0.0099 to 0.0619 |
| Eu–O | 24 | 2.312 | 0.0021 | 0.0030 | 0.0052 | 2.241 to 2.400 | 0.0043 to 0.0064 |

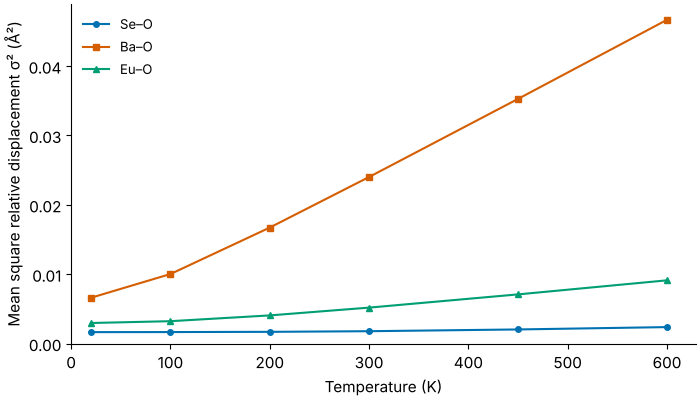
The mean σ² of each kind of near contact in S5. A stiff bond has a small value that rises slowly.

#### Pair distribution

Every pair within 13.5 Å adds a Gaussian of variance σ² at its distance. With ρᵢⱼ(r) the pairs of two elements per Å and per atom, each counted from both of its atoms, ρ the atoms per Å³ and w an element's weight, G(r) = Σ wᵢ·wⱼ·ρᵢⱼ(r)/(⟨w⟩²·r) − 4πr·ρ. Here ρ = 1/17.697. For X-rays w is taken as the atomic number, and for neutrons it is the natural element's scattering length in pymatgen's table. At 300 K, in 1/Å²:

| r (Å) | X-rays | neutrons |
| --- | --- | --- |
| 1.20 | −0.85 | −0.85 |
| 1.30 | −0.92 | −0.92 |
| 1.40 | −0.99 | −0.99 |
| 1.50 | −1.07 | −1.06 |
| 1.60 | −0.93 | −0.55 |
| 1.70 | 0.83 | 4.55 |
| 1.80 | −1.13 | −0.87 |
| 1.90 | −1.35 | −1.35 |
| 2.00 | −1.42 | −1.42 |
| 2.10 | −1.44 | −1.42 |
| 2.20 | −0.87 | −0.60 |
| 2.30 | −0.17 | 0.39 |
| 2.40 | −0.87 | −0.53 |
| 2.50 | −1.36 | −0.74 |
| 2.60 | −0.84 | 0.71 |
| 2.70 | −0.25 | 0.79 |
| 2.80 | −0.11 | 0.74 |
| 2.90 | −0.42 | 0.76 |
| 3.00 | −0.88 | 0.51 |
| 3.10 | −1.23 | 0.31 |
| 3.20 | −1.46 | 0.18 |
| 3.30 | −1.60 | −0.20 |
| 3.40 | −1.35 | −0.62 |
| 3.50 | 0.45 | −0.51 |
| 3.60 | 4.54 | 0.21 |
| 3.70 | 7.03 | 0.58 |
| 3.80 | 5.41 | 0.14 |
| 3.90 | 3.49 | −0.33 |
| 4.00 | 1.92 | −0.77 |
| 4.10 | −0.18 | −1.29 |
| 4.20 | −1.40 | −1.43 |
| 4.30 | −0.94 | −0.93 |
| 4.40 | 0.94 | 0.24 |
| 4.50 | 1.99 | 1.41 |
| 4.60 | 1.04 | 1.68 |
| 4.70 | −0.42 | 1.09 |
| 4.80 | −1.31 | 0.38 |
| 4.90 | −1.73 | 0.04 |
| 5.00 | −1.86 | 0.03 |
| 5.10 | −1.90 | 0.07 |
| 5.20 | −1.92 | 0.07 |
| 5.30 | −1.96 | 0.01 |
| 5.40 | −2.08 | −0.17 |
| 5.50 | −2.23 | −0.44 |
| 5.60 | −2.15 | −0.69 |
| 5.70 | −1.43 | −0.71 |
| 5.80 | −0.15 | −0.41 |
| 5.90 | 0.79 | −0.01 |
| 6.00 | 1.04 | 0.34 |
| 6.10 | 0.93 | 0.58 |
| 6.20 | 0.60 | 0.65 |
| 6.30 | 0.70 | 0.68 |
| 6.40 | 0.43 | 0.46 |
| 6.50 | −0.08 | 0.09 |
| 6.60 | 0.51 | 0.11 |
| 6.70 | 1.10 | 0.19 |
| 6.80 | 0.43 | −0.17 |
| 6.90 | −1.04 | −0.84 |
| 7.00 | −1.78 | −1.31 |
| 7.10 | −0.62 | −1.11 |
| 7.20 | 2.57 | −0.25 |
| 7.30 | 5.77 | 0.79 |
| 7.40 | 6.40 | 1.35 |
| 7.50 | 4.69 | 1.32 |
| 7.60 | 2.19 | 0.85 |
| 7.70 | −0.24 | 0.18 |
| 7.80 | −1.76 | −0.22 |
| 7.90 | −2.29 | −0.28 |
| 8.00 | −2.57 | −0.40 |

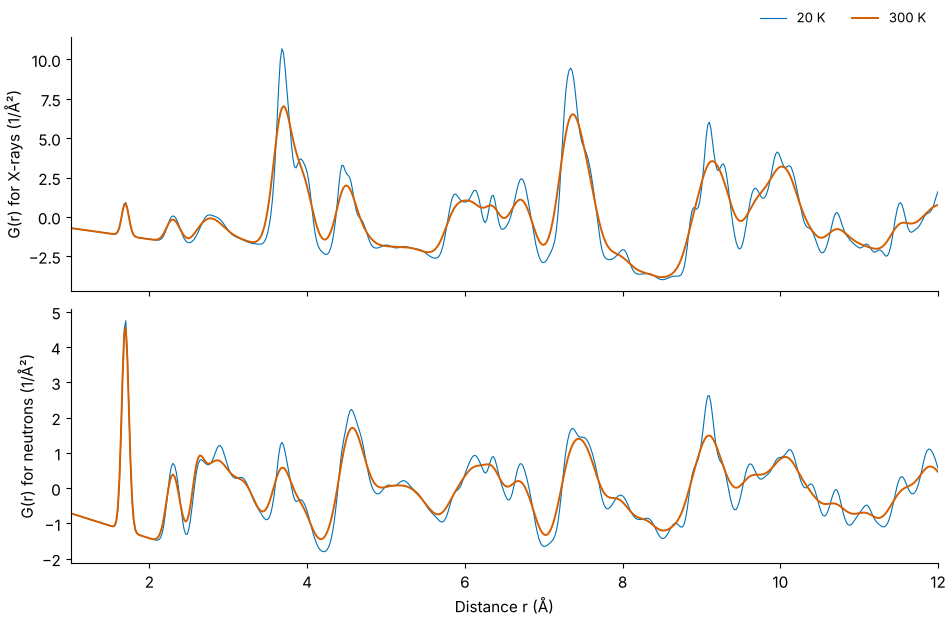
The reduced pair distribution function of S5 at 20 and 300 K, weighted for X-rays and for neutrons. The peaks' widths come from harmonic vibration alone, with no instrument's blur.

#### Kinetic energies and isotopes

An atom's kinetic energy K is half of its share of every mode's energy, and its mean force constant is its mass times its mean square angular frequency. K exceeds the classical 3kT/2 by an amount that, when hot, goes as the force constant over the mass, so among one element's sites the stiffest draws the heavy isotopes most. Modes too soft to count elsewhere are given their classical energy here. For a nominal isotope one unit heavier than the element's mean mass m, whether or not it has one, ln β = (K/kT − 3/2)/(m + 1), to first order in the mass. For the first site below at 300 K that is (46.741/25.852 − 1.5)/(16.00 + 1) = 18.12×10⁻³. Between two phases at equilibrium the difference of their 1000 ln β is the vibrational part of the fractionation, per thousand. In the heaviest elements the nucleus's size matters more.

| Element | Atoms | Nearest neighbour (Å) | K at 20 K (meV) | K at 300 K | K at 600 K | Force constant (N/m) | 1000 ln β at 300 K | At 600 K |
| --- | --- | --- | --- | --- | --- | --- | --- | --- |
| O | 1 | 2.270 | 28.936 | 46.741 | 81.742 | 108 | 18.12 | 4.76 |
| O | 1 | 2.282 | 28.935 | 46.617 | 81.665 | 106 | 17.84 | 4.68 |
| O | 1 | 2.289 | 28.393 | 46.349 | 81.521 | 102 | 17.23 | 4.51 |
| O | 1 | 2.286 | 28.651 | 46.498 | 81.603 | 104 | 17.57 | 4.60 |
| O | 1 | 1.718 | 36.297 | 52.812 | 85.377 | 207 | 31.93 | 8.90 |
| O | 1 | 1.720 | 37.972 | 53.283 | 85.595 | 212 | 33.01 | 9.15 |
| O | 1 | 1.712 | 39.469 | 54.095 | 86.051 | 225 | 34.86 | 9.67 |
| O | 1 | 1.718 | 38.674 | 53.735 | 85.851 | 219 | 34.03 | 9.44 |
| O | 1 | 1.693 | 37.247 | 53.280 | 85.657 | 215 | 33.00 | 9.22 |
| O | 1 | 1.713 | 36.266 | 53.033 | 85.528 | 212 | 32.44 | 9.07 |
| O | 1 | 1.720 | 37.035 | 52.951 | 85.425 | 208 | 32.25 | 8.95 |
| O | 1 | 1.690 | 37.087 | 53.392 | 85.744 | 217 | 33.25 | 9.32 |
| O | 1 | 1.677 | 38.351 | 54.179 | 86.224 | 231 | 35.05 | 9.86 |
| O | 1 | 1.676 | 38.342 | 54.225 | 86.257 | 232 | 35.15 | 9.90 |
| O | 1 | 1.675 | 39.093 | 54.458 | 86.381 | 235 | 35.68 | 10.04 |
| O | 1 | 1.673 | 38.992 | 54.466 | 86.398 | 236 | 35.70 | 10.06 |
| O | 1 | 1.693 | 38.002 | 53.718 | 85.904 | 221 | 34.00 | 9.50 |
| O | 1 | 1.691 | 37.998 | 53.767 | 85.945 | 223 | 34.11 | 9.54 |
| O | 1 | 1.694 | 37.922 | 53.724 | 85.913 | 222 | 34.01 | 9.51 |
| O | 1 | 1.692 | 37.552 | 53.613 | 85.859 | 220 | 33.76 | 9.45 |
| O | 1 | 1.684 | 36.809 | 53.509 | 85.848 | 221 | 33.52 | 9.43 |
| O | 1 | 1.690 | 37.475 | 53.503 | 85.805 | 219 | 33.51 | 9.39 |
| O | 1 | 1.716 | 38.646 | 53.715 | 85.854 | 220 | 33.99 | 9.44 |
| O | 1 | 1.689 | 37.587 | 53.551 | 85.834 | 220 | 33.62 | 9.42 |
| O | 1 | 1.688 | 37.087 | 53.518 | 85.827 | 220 | 33.54 | 9.41 |
| O | 1 | 1.711 | 37.371 | 53.348 | 85.687 | 216 | 33.15 | 9.25 |
| O | 1 | 1.696 | 37.611 | 53.367 | 85.696 | 216 | 33.20 | 9.26 |
| O | 1 | 1.691 | 36.430 | 53.158 | 85.613 | 214 | 32.72 | 9.17 |
| O | 1 | 2.250 | 29.498 | 47.128 | 81.962 | 114 | 19.00 | 5.01 |
| O | 1 | 2.241 | 30.315 | 47.482 | 82.151 | 119 | 19.81 | 5.23 |
| O | 1 | 2.264 | 29.207 | 46.932 | 81.849 | 111 | 18.55 | 4.88 |
| O | 1 | 2.261 | 30.292 | 47.410 | 82.106 | 118 | 19.64 | 5.18 |
| Se | 1 | 1.691 | 24.637 | 46.939 | 82.081 | 591 | 3.95 | 1.09 |
| Se | 1 | 1.673 | 25.114 | 47.203 | 82.242 | 613 | 4.08 | 1.13 |
| Se | 1 | 1.690 | 24.607 | 46.969 | 82.102 | 594 | 3.96 | 1.10 |
| Se | 1 | 1.684 | 24.512 | 46.954 | 82.097 | 593 | 3.95 | 1.10 |
| Se | 1 | 1.675 | 25.082 | 47.179 | 82.228 | 611 | 4.06 | 1.13 |
| Se | 1 | 1.688 | 24.734 | 46.938 | 82.080 | 590 | 3.95 | 1.09 |
| Se | 1 | 1.677 | 24.886 | 47.153 | 82.215 | 609 | 4.05 | 1.13 |
| Se | 1 | 1.676 | 24.773 | 47.133 | 82.204 | 608 | 4.04 | 1.12 |
| Ba | 1 | 2.676 | 8.788 | 39.606 | 77.975 | 92 | 0.23 | 0.06 |
| Ba | 1 | 2.705 | 8.899 | 39.615 | 77.979 | 92 | 0.23 | 0.06 |
| Ba | 1 | 2.700 | 8.310 | 39.537 | 77.940 | 84 | 0.21 | 0.05 |
| Ba | 1 | 2.719 | 8.870 | 39.615 | 77.979 | 92 | 0.23 | 0.06 |
| Ba | 1 | 2.671 | 9.222 | 39.648 | 77.996 | 96 | 0.24 | 0.06 |
| Ba | 1 | 2.674 | 9.220 | 39.661 | 78.003 | 98 | 0.25 | 0.06 |
| Ba | 1 | 2.666 | 9.198 | 39.650 | 77.997 | 96 | 0.24 | 0.06 |
| Ba | 1 | 2.677 | 9.045 | 39.623 | 77.983 | 93 | 0.24 | 0.06 |
| Ba | 1 | 2.735 | 8.880 | 39.595 | 77.969 | 90 | 0.23 | 0.06 |
| Ba | 1 | 2.704 | 9.126 | 39.634 | 77.989 | 95 | 0.24 | 0.06 |
| Eu | 1 | 2.264 | 13.429 | 40.650 | 78.508 | 231 | 0.47 | 0.12 |
| Eu | 1 | 2.250 | 13.719 | 40.718 | 78.543 | 239 | 0.49 | 0.12 |
| Eu | 1 | 2.261 | 13.716 | 40.710 | 78.539 | 238 | 0.49 | 0.12 |
| Eu | 1 | 2.241 | 13.740 | 40.730 | 78.550 | 241 | 0.49 | 0.13 |

### Limits

As a test, six supercells were drawn from the harmonic phonons' own distribution of displacements, with zero-point motion. This is the rms force that the harmonic constants miss in them, as a share of the whole, at the first of 100, 300 and 600 K where it passes 40%. The test's supercell is smaller than the phonons', and has harmonic constants of its own. A large share need not shift an element's mean frequency much.

| T (K) | All atoms of S5 | O | Se | Ba | Eu |
| --- | --- | --- | --- | --- | --- |
| 600 | 42% | 46% | 37% | 48% | 29% |

The motion is harmonic, so the peaks are symmetric. These values have no error bar of their own. The potential has no spins, so magnetic order, its heat capacity and its coupling to the lattice are left out. In S5 42% of the rms force at 600 K isn't harmonic, so its values at that temperature and above are rough. No separate long-range electric term is added to the phonons, so the splitting of longitudinal from transverse optical modes is missing at Γ and rough near it. The Ba–O shell has no clear end, as the next distance after 3.556 Å is 3.610 Å. Neutrons are strongly absorbed by natural Eu, and that absorption is left out.

## Optical properties of Ba5Eu2Se4O16 in polymorph S5

It is one ordered structure, in space group P1.

#### Set-up

The cell has 54 atoms, and these vectors in Å, which fix the axes x, y and z and all fractional coordinates: a₁ = (8.8841, -0.0083, -0.0121); a₂ = (0.0053, 9.0931, -0.0076); a₃ = (4.2376, -0.0013, 11.8448). The ground state is that of r²SCAN+rVV10 in VASP, at 600 eV on a 2×2×2 mesh, with 408 valence electrons. A Hubbard U − J of 6.7 eV on the f shell of Eu is added, as calculated in VASP for this composition, chosen within the range tried to match HSE06's gap, and the structure is kept as it was relaxed, without a U and with the relaxation's own spins. The spins are in the lowest collinear order that was found for a cell of 54 atoms, with opposed sublattices.

```
       N       E                     dE             d eps       ncg     rms          rms(c)
DAV:   1     0.727266066163E+04    0.72727E+04   -0.17879E+05  8640   0.190E+03
DAV:   2     0.117945661804E+04   -0.60932E+04   -0.58505E+04 11760   0.784E+02
DAV:   3    -0.661653713091E+03   -0.18411E+04   -0.16957E+04 14175   0.381E+02
DAV:   4    -0.984770070467E+03   -0.32312E+03   -0.31533E+03 15795   0.194E+02
DAV:   5    -0.100202652017E+04   -0.17256E+02   -0.17062E+02 16245   0.566E+01
DAV:   6    -0.100294619489E+04   -0.91967E+00   -0.91447E+00 16245   0.122E+01    0.102E+02
DAV:   7    -0.869153571588E+03    0.13379E+03   -0.30181E+01 12690   0.211E+01    0.963E+01
DAV:   8    -0.863303315737E+03    0.58503E+01   -0.87058E+00 16455   0.939E+00    0.926E+01
DAV:   9    -0.851458821316E+03    0.11844E+02   -0.38183E+01 15000   0.263E+01    0.846E+01
DAV:  10    -0.845896395468E+03    0.55624E+01   -0.37645E+01 16365   0.377E+01    0.946E+01
DAV:  11    -0.847500900055E+03   -0.16045E+01   -0.55267E+00 14400   0.814E+00    0.105E+02
DAV:  12    -0.846590053809E+03    0.91085E+00   -0.79151E+00 15900   0.109E+01    0.102E+02
DAV:  13    -0.847029833624E+03   -0.43978E+00   -0.21040E+01 14025   0.285E+01    0.502E+01
DAV:  14    -0.847382749045E+03   -0.35292E+00   -0.46967E+00 15555   0.871E+00    0.370E+01
DAV:  15    -0.846972750275E+03    0.41000E+00   -0.53230E-01 15450   0.359E+00    0.345E+01
DAV:  16    -0.846195723846E+03    0.77703E+00   -0.21620E+00 15480   0.132E+01    0.232E+01
DAV:  17    -0.846290835894E+03   -0.95112E-01   -0.22902E+00 16035   0.921E+00    0.287E+01
DAV:  18    -0.846061521716E+03    0.22931E+00   -0.40592E-01 14970   0.243E+00    0.320E+01
DAV:  19    -0.846337198993E+03   -0.27568E+00   -0.39716E-01 15810   0.162E+00    0.311E+01
DAV:  20    -0.846253848121E+03    0.83351E-01   -0.38625E-02 16485   0.807E-01    0.312E+01
DAV:  21    -0.846800092604E+03   -0.54624E+00   -0.54653E-01 15090   0.413E+00    0.316E+01
DAV:  22    -0.847284232639E+03   -0.48414E+00   -0.16718E+00 14235   0.103E+01    0.329E+01
DAV:  23    -0.847298703466E+03   -0.14471E-01   -0.23987E-01 14460   0.350E+00    0.329E+01
DAV:  24    -0.847073097393E+03    0.22561E+00   -0.55292E-01 13380   0.713E+00    0.367E+01
DAV:  25    -0.847115053111E+03   -0.41956E-01   -0.25442E-01 15255   0.318E+00    0.406E+01
DAV:  26    -0.847411055659E+03   -0.29600E+00   -0.24456E-01 14970   0.368E+00    0.373E+01
DAV:  27    -0.847831817841E+03   -0.42076E+00   -0.41839E-01 14865   0.421E+00    0.361E+01
DAV:  28    -0.848173787354E+03   -0.34197E+00   -0.14531E+00 14805   0.608E+00    0.300E+01
DAV:  29    -0.848211719444E+03   -0.37932E-01   -0.19372E-01 13845   0.144E+00    0.321E+01
DAV:  30    -0.848201353707E+03    0.10366E-01   -0.16740E-02 14970   0.598E-01    0.327E+01
DAV:  31    -0.848229927234E+03   -0.28574E-01   -0.13971E-02 15480   0.920E-01    0.319E+01
DAV:  32    -0.848180542060E+03    0.49385E-01   -0.10147E-01 14055   0.251E+00    0.269E+01
DAV:  33    -0.848188598681E+03   -0.80566E-02   -0.25738E-02 13890   0.562E-01    0.249E+01
DAV:  34    -0.848210132090E+03   -0.21533E-01   -0.43820E-02 14895   0.126E+00    0.203E+01
DAV:  35    -0.848242541838E+03   -0.32410E-01   -0.16988E-01 14415   0.304E+00    0.130E+01
DAV:  36    -0.848284552160E+03   -0.42010E-01   -0.11976E-01 14880   0.263E+00    0.808E+00
DAV:  37    -0.848286944975E+03   -0.23928E-02   -0.48184E-02 16080   0.113E+00    0.880E+00
DAV:  38    -0.848281405767E+03    0.55392E-02   -0.28409E-02 14910   0.975E-01    0.694E+00
DAV:  39    -0.848274162437E+03    0.72433E-02   -0.85580E-02 14460   0.206E+00    0.580E+00
DAV:  40    -0.848290044024E+03   -0.15882E-01   -0.34272E-02 15540   0.861E-01    0.629E+00
DAV:  41    -0.848294924501E+03   -0.48805E-02   -0.93733E-03 16290   0.550E-01    0.553E+00
DAV:  42    -0.848311613845E+03   -0.16689E-01   -0.25767E-02 14220   0.129E+00    0.575E+00
DAV:  43    -0.848322758933E+03   -0.11145E-01   -0.11350E-02 15450   0.563E-01    0.508E+00
DAV:  44    -0.848324385254E+03   -0.16263E-02   -0.64944E-03 15870   0.474E-01    0.459E+00
DAV:  45    -0.848329717382E+03   -0.53321E-02   -0.23208E-03 15645   0.263E-01    0.375E+00
DAV:  46    -0.848337456098E+03   -0.77387E-02   -0.57728E-03 14790   0.569E-01    0.383E+00
DAV:  47    -0.848340255610E+03   -0.27995E-02   -0.31366E-03 15705   0.277E-01    0.341E+00
DAV:  48    -0.848340831908E+03   -0.57630E-03   -0.48908E-04 13650   0.907E-02    0.341E+00
DAV:  49    -0.848341288076E+03   -0.45617E-03   -0.20616E-04 12705   0.665E-02    0.343E+00
DAV:  50    -0.848342076719E+03   -0.78864E-03   -0.18267E-04 12375   0.878E-02    0.341E+00
DAV:  51    -0.848345169828E+03   -0.30931E-02   -0.21308E-03 16095   0.377E-01    0.266E+00
DAV:  52    -0.848346764852E+03   -0.15950E-02   -0.18722E-03 16290   0.264E-01    0.229E+00
DAV:  53    -0.848351678535E+03   -0.49137E-02   -0.17107E-03 14655   0.397E-01    0.187E+00
DAV:  54    -0.848353277245E+03   -0.15987E-02   -0.98812E-04 13965   0.164E-01    0.199E+00
DAV:  55    -0.848353802342E+03   -0.52510E-03   -0.13915E-04 12075   0.598E-02    0.193E+00
DAV:  56    -0.848354017768E+03   -0.21543E-03   -0.47796E-05  8685   0.296E-02    0.191E+00
DAV:  57    -0.848355241357E+03   -0.12236E-02   -0.39345E-04 12555   0.176E-01    0.180E+00
DAV:  58    -0.848356522092E+03   -0.12807E-02   -0.33451E-04 14175   0.132E-01    0.193E+00
DAV:  59    -0.848358425316E+03   -0.19032E-02   -0.52885E-04 13530   0.216E-01    0.170E+00
DAV:  60    -0.848361236952E+03   -0.28116E-02   -0.98510E-04 14130   0.280E-01    0.133E+00
DAV:  61    -0.848362567375E+03   -0.13304E-02   -0.72414E-04 13995   0.171E-01    0.108E+00
DAV:  62    -0.848363725845E+03   -0.11585E-02   -0.42811E-04 12675   0.182E-01    0.117E+00
DAV:  63    -0.848367720763E+03   -0.39949E-02   -0.15211E-03 13905   0.377E-01    0.117E+00
DAV:  64    -0.848369690755E+03   -0.19700E-02   -0.82551E-04 13980   0.197E-01    0.106E+00
DAV:  65    -0.848371215213E+03   -0.15245E-02   -0.45162E-04 12720   0.158E-01    0.804E-01
DAV:  66    -0.848371378122E+03   -0.16291E-03   -0.83782E-05 11100   0.360E-02    0.769E-01
DAV:  67    -0.848370532483E+03    0.84564E-03   -0.71985E-05  9255   0.951E-02    0.921E-01
DAV:  68    -0.848370722599E+03   -0.19012E-03   -0.12312E-05  6645   0.336E-02    0.897E-01
DAV:  69    -0.848373540604E+03   -0.28180E-02   -0.70432E-04 12405   0.264E-01    0.752E-01
DAV:  70    -0.848375197053E+03   -0.16564E-02   -0.34939E-04 13395   0.162E-01    0.682E-01
DAV:  71    -0.848376109614E+03   -0.91256E-03   -0.20814E-04 11370   0.935E-02    0.627E-01
DAV:  72    -0.848376363787E+03   -0.25417E-03   -0.53946E-05  9855   0.432E-02    0.561E-01
DAV:  73    -0.848376357343E+03    0.64436E-05   -0.14055E-05  6810   0.173E-02
   1 F= -.84837636E+03 E0= -.84837636E+03  d E =-.573186E-20  mag=    -0.0019
```

Its density was then held while many empty bands were found on other meshes. ε₂ is the sum of the squared dipoles of all the vertical transitions at each energy, broadened by Gaussians of 0.1 eV, since tetrahedra need too much memory in so large a cell. This treats electrons and holes as independent, so it has no excitons, no local fields and no transitions that need a phonon. These are the optical run's main settings.

```
ENCUT = 600
NBANDS = 473
ISMEAR = 0
SIGMA = 0.1
ISPIN = 2
LDAU = True
LDAUL = -1 -1 -1 3
LDAUU = 0.0 0.0 0.0 6.7
METAGGA = R2SCAN
LUSE_VDW = True
BPARAM = 11.95
CPARAM = 0.0093
ICHARG = 11
LOPTICS = True
OMEGAMAX = 120
NEDOS = 12001
CSHIFT = 1e-06
```

#### Convergence

On the 2×1×1 mesh VASP's real part begins with the static tensor:

```
  frequency dependent      REAL DIELECTRIC FUNCTION (independent particle, no local field effects) density-density
     E(ev)        X           Y           Z
    0.000000    3.601802    3.788195    3.418206
```

On the 3×2×2 mesh VASP's real part begins with the static tensor:

```
  frequency dependent      REAL DIELECTRIC FUNCTION (independent particle, no local field effects) density-density
     E(ev)        X           Y           Z
    0.000000    3.598939    3.616152    3.420409
```

| Mesh | Distinct points | Bands | Complete to (eV) | Least direct gap (eV) | ε₁(0) along x | Along y | Along z | Mean |
| --- | --- | --- | --- | --- | --- | --- | --- | --- |
| 2×1×1 | 2 | 480 | 18.04 | 2.909 | 3.602 | 3.788 | 3.418 | 3.602 |
| 3×2×2 | 8 | 480 | 17.91 | 2.914 | 3.599 | 3.616 | 3.420 | 3.545 |

A run is complete up to its top band's lowest level, measured from the valence top. VASP rounds the number of bands up to suit its processors, so two meshes can have unlike numbers. The finer mesh is the one used from here on. As a check, the static limit was also summed directly from the dipoles at the mesh's points, as ε = 1 + (8π e²/V) Σ w r²/ΔE, where r² is the squared dipole as a mean over x, y and z, with e² = 14.400 eV Å, V = 957.34 Å³ and w each point's weight with its spins. That gives 3.545, against 3.545 from VASP. Up to 15 eV, where both runs are complete, this sum is 3.104 on the coarser mesh and 3.043 on the finer. The table shows how this sum and the oscillator strengths build up with the transitions' energy.

| Up to (eV) | ε₁(0) so far | Electrons' worth of strength |
| --- | --- | --- |
| 3 | 1.000 | 0.00 |
| 4 | 1.013 | 0.12 |
| 5 | 1.077 | 1.10 |
| 6 | 1.343 | 6.85 |
| 7 | 1.665 | 16.32 |
| 8 | 1.975 | 28.37 |
| 9 | 2.230 | 41.13 |
| 10 | 2.503 | 58.30 |
| 12 | 2.843 | 86.26 |
| 14 | 2.997 | 103.97 |
| 16 | 3.093 | 119.15 |
| 18 | 3.260 | 152.80 |
| 20 | 3.411 | 190.40 |
| 22 | 3.471 | 208.29 |
| 24 | 3.496 | 217.53 |
| 26 | 3.512 | 224.37 |
| 28 | 3.526 | 231.73 |
| 30 | 3.537 | 237.89 |
| all | 3.545 | 243.76 |

A complete set of bands would give about the cell's 408 electrons, so 164 are missing, all in transitions above 17.91 eV. One electron's strength at the energy ΔE adds (4π e² ħ²/mV)/ΔE² = 1.44 eV²/ΔE² to the static permittivity. So the permittivity here is too low, by at most 164 × 1.44/17.91² = 0.74, and by less as far as those transitions lie higher.

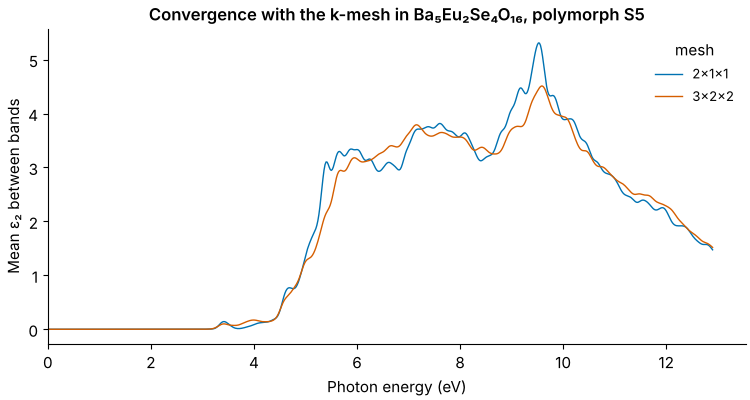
The mean ε₂ of transitions between bands on each k-mesh, as calculated, with no shift and no further smoothing.

#### The gap

The band edges were sought on the finer mesh and in a further run at the held density, at Γ and at the points where the band edges lay without a U. These are VASP's levels in eV round the gap, where the edges and the least direct gap lie.

```
 spin component 1
 k-point     2 :       0.0000    0.0000    0.0000
  band No.  band energies     occupation
    203       3.3898      1.00000
    204       3.6503      1.00000
    205       6.5823      0.00000
    206       6.6943      0.00000
 spin component 1
 k-point     1 :       0.3333    0.0000    0.0000
  band No.  band energies     occupation
    203       3.3869      1.00000
    204       3.6328      1.00000
    205       6.5473      0.00000
    206       6.6599      0.00000
```

So r²SCAN+rVV10+U has the valence top at Γ, spin 1 and the conduction bottom at (0.333, 0, 0), spin 1, and its gap is 6.5473 − 3.6503 = 2.897 eV. The least direct gap is 2.914 eV, at (0.333, 0, 0), spin 1.

A semilocal functional tends to make gaps too narrow, so the levels were calculated again in the hybrid HSE06, with no U. A gap needs fewer k-points than a spectrum does. It was run at 500 eV on a 2×2×1 mesh, with the points where the band edges lay without a U added at no weight where the mesh lacks them. r²SCAN+U was run first with the same settings and no rVV10, to give the starting orbitals and a gap to compare with.

```
 spin component 1
 k-point     1 :       0.0000    0.0000    0.0000
  band No.  band energies     occupation
    203       3.3856      1.00000
    204       3.6359      1.00000
    205       6.6387      0.00000
    206       6.7280      0.00000
 k-point     2 :       0.5000    0.0000    0.0000
  band No.  band energies     occupation
    203       3.3113      1.00000
    204       3.5792      1.00000
    205       6.5925      0.00000
    206       6.6827      0.00000
 k-point     3 :       0.0000    0.5000    0.0000
  band No.  band energies     occupation
    203       3.3544      1.00000
    204       3.3977      1.00000
    205       6.6541      0.00000
    206       6.6763      0.00000
 k-point     4 :       0.5000    0.5000    0.0000
  band No.  band energies     occupation
    203       3.0972      1.00000
    204       3.1423      1.00000
    205       6.6146      0.00000
    206       6.6311      0.00000
 spin component 2
 k-point     1 :       0.0000    0.0000    0.0000
  band No.  band energies     occupation
    203       3.5077      1.00000
    204       3.5692      1.00000
    205       6.5365      0.00000
    206       6.6186      0.00000
 k-point     2 :       0.5000    0.0000    0.0000
  band No.  band energies     occupation
    203       3.3034      1.00000
    204       3.4988      1.00000
    205       6.5162      0.00000
    206       6.5801      0.00000
 k-point     3 :       0.0000    0.5000    0.0000
  band No.  band energies     occupation
    203       3.3139      1.00000
    204       3.5584      1.00000
    205       6.4797      0.00000
    206       6.5971      0.00000
 k-point     4 :       0.5000    0.5000    0.0000
  band No.  band energies     occupation
    203       3.0883      1.00000
    204       3.1381      1.00000
    205       6.4757      0.00000
    206       6.5498      0.00000
```

Its gap is 6.4757 − 3.6359 = 2.840 eV, and its least direct gap among these few points 2.921 eV. The hybrid then took these settings and cycles.

```
ENCUT = 500
NBANDS = 232
ISPIN = 2
GGA = PE
LHFCALC = True
HFSCREEN = 0.20787
PRECFOCK = Fast
```

```
       N       E                     dE             d eps       ncg     rms          rms(c)
DAV:   1    -0.500600190161E+03   -0.50060E+03   -0.13888E+01  5528   0.192E+01    0.402E+01
DAV:   2    -0.500817404453E+03   -0.21721E+00   -0.17023E+00  6776   0.688E+00    0.396E+01
DAV:   3    -0.500839317718E+03   -0.21913E-01   -0.24892E-01  6760   0.270E+00    0.292E+01
DAV:   4    -0.500846980514E+03   -0.76628E-02   -0.50590E-02  5720   0.119E+00    0.219E+01
DAV:   5    -0.500851273320E+03   -0.42928E-02   -0.20559E-02  4656   0.774E-01    0.163E+01
DAV:   6    -0.500856620241E+03   -0.53469E-02   -0.13532E-02  4064   0.726E-01    0.122E+01
DAV:   7    -0.500862386063E+03   -0.57658E-02   -0.89811E-03  3344   0.721E-01    0.905E+00
DAV:   8    -0.500868090663E+03   -0.57046E-02   -0.76126E-03  3272   0.724E-01    0.674E+00
DAV:   9    -0.500873737411E+03   -0.56467E-02   -0.65657E-03  3112   0.714E-01    0.504E+00
DAV:  10    -0.500879218619E+03   -0.54812E-02   -0.64381E-03  3360   0.707E-01    0.378E+00
DAV:  11    -0.500884598216E+03   -0.53796E-02   -0.61578E-03  3224   0.684E-01    0.284E+00
DAV:  12    -0.500889845476E+03   -0.52473E-02   -0.66678E-03  3616   0.675E-01    0.214E+00
DAV:  13    -0.500894799578E+03   -0.49541E-02   -0.51829E-03  3024   0.656E-01    0.162E+00
DAV:  14    -0.500899550247E+03   -0.47507E-02   -0.63235E-03  3416   0.638E-01    0.127E+00
DAV:  15    -0.500904023876E+03   -0.44736E-02   -0.57107E-03  3320   0.612E-01    0.101E+00
DAV:  16    -0.500908123113E+03   -0.40992E-02   -0.56987E-03  3392   0.602E-01    0.844E-01
DAV:  17    -0.500911805587E+03   -0.36825E-02   -0.49557E-03  3208   0.572E-01    0.733E-01
DAV:  18    -0.500915075334E+03   -0.32697E-02   -0.54053E-03  3376   0.555E-01    0.666E-01
DAV:  19    -0.500917884789E+03   -0.28095E-02   -0.46358E-03  3176   0.527E-01    0.620E-01
DAV:  20    -0.500920204915E+03   -0.23201E-02   -0.43433E-03  3264   0.506E-01    0.588E-01
DAV:  21    -0.500922055853E+03   -0.18509E-02   -0.35336E-03  2992   0.472E-01    0.557E-01
DAV:  22    -0.500923498112E+03   -0.14423E-02   -0.35778E-03  3192   0.446E-01    0.530E-01
DAV:  23    -0.500924567556E+03   -0.10694E-02   -0.27673E-03  2968   0.413E-01    0.506E-01
DAV:  24    -0.500925326655E+03   -0.75910E-03   -0.26006E-03  2856   0.384E-01    0.466E-01
DAV:  25    -0.500925899419E+03   -0.57276E-03   -0.25741E-03  2896   0.348E-01    0.436E-01
DAV:  26    -0.500926299877E+03   -0.40046E-03   -0.21349E-03  2944   0.321E-01
   1 F= -.50092630E+03 E0= -.50092630E+03  d E =-.529384E-27  mag=     0.0000
```

These are its levels at every point that was run.

```
 spin component 1
 k-point     1 :       0.0000    0.0000    0.0000
  band No.  band energies     occupation
    203       2.6617      1.00000
    204       3.0283      1.00000
    205       6.2333      0.00000
    206       6.3003      0.00000
 k-point     2 :       0.5000    0.0000    0.0000
  band No.  band energies     occupation
    203       2.5048      1.00000
    204       2.9212      1.00000
    205       6.1956      0.00000
    206       6.2211      0.00000
 k-point     3 :       0.0000    0.5000    0.0000
  band No.  band energies     occupation
    203       2.6412      1.00000
    204       2.6737      1.00000
    205       6.1852      0.00000
    206       6.2823      0.00000
 k-point     4 :       0.5000    0.5000    0.0000
  band No.  band energies     occupation
    203       2.3901      1.00000
    204       2.4396      1.00000
    205       6.1483      0.00000
    206       6.2067      0.00000
 spin component 2
 k-point     1 :       0.0000    0.0000    0.0000
  band No.  band energies     occupation
    203       2.6692      1.00000
    204       2.9542      1.00000
    205       6.1321      0.00000
    206       6.3037      0.00000
 k-point     2 :       0.5000    0.0000    0.0000
  band No.  band energies     occupation
    203       2.6145      1.00000
    204       2.7742      1.00000
    205       6.0875      0.00000
    206       6.2606      0.00000
 k-point     3 :       0.0000    0.5000    0.0000
  band No.  band energies     occupation
    203       2.6114      1.00000
    204       2.8275      1.00000
    205       6.1167      0.00000
    206       6.2202      0.00000
 k-point     4 :       0.5000    0.5000    0.0000
  band No.  band energies     occupation
    203       2.4175      1.00000
    204       2.4696      1.00000
    205       6.1043      0.00000
    206       6.1513      0.00000
```

The valence top lies at Γ in spin 1 and the conduction bottom at (0.5, 0, 0) in spin 2, so the gap is 6.0875 − 3.0283 = 3.059 eV. Among these points the least direct gap is 3.178 eV, at Γ. At the same settings the hybrid thus changes the gap by +0.219 eV. Those settings, with no rVV10, a lower cutoff and fewer points, take the gap from r²SCAN+rVV10+U's 2.897 to 2.840 eV, which no error bar here covers. Against the gap of the spectrum's own bands, HSE06's lies 3.0592 − 2.8970 = 0.1622 eV higher. Moving all their empty levels up by that puts their least direct gap at 2.914 + 0.162 = 3.08 eV.

U was chosen so that r²SCAN+U gives HSE06's gap in this composition, so the two gaps agree largely by construction.

These are the gaps within each spin, from the levels of those two runs.

| Spin | r²SCAN+U (eV) | HSE06 (eV) | Change |
| --- | --- | --- | --- |
| 1 | 2.957 | 3.120 | +0.163 |
| 2 | 2.907 | 3.133 | +0.226 |

For an error bar both were run again on a 1×1×1 mesh. First r²SCAN+U, then HSE06:

```
 spin component 1
 k-point     1 :       0.0000    0.0000    0.0000
  band No.  band energies     occupation
    203       3.3652      1.00000
    204       3.6758      1.00000
    205       6.5855      0.00000
    206       6.6903      0.00000
 spin component 2
 k-point     1 :       0.0000    0.0000    0.0000
  band No.  band energies     occupation
    203       3.5290      1.00000
    204       3.5520      1.00000
    205       6.4693      0.00000
    206       6.6442      0.00000
```

```
 spin component 1
 k-point     1 :       0.0000    0.0000    0.0000
  band No.  band energies     occupation
    203       2.6106      1.00000
    204       3.0119      1.00000
    205       6.1424      0.00000
    206       6.3650      0.00000
 spin component 2
 k-point     2 :       0.5000    0.5000    0.0000
  band No.  band energies     occupation
    203       2.4149      1.00000
    204       2.4457      1.00000
    205       6.1038      0.00000
    206       6.1495      0.00000
```

Here the gaps are 6.4693 − 3.6758 = 2.793 eV and 6.1038 − 3.0119 = 3.092 eV, so the hybrid's change is +0.298 eV. HSE06's gaps on the two meshes differ by |3.0592 − 3.0919| = 0.0327 eV.

Heavy atoms' orbitals make up part of the band edges, but the run with spin–orbit coupling gave no result, because it ran out of time.

#### Which transitions are allowed

A transition's oscillator strength along an axis is f = ΔE |r|² / (ħ²/2m), with r the dipole between its two states, read from VASP's file WAVEDER. It is added up over degenerate levels, for one spin. ħ²/2m is 3.810 eV Å². Here and below, physical constants are CODATA's. V1 is the highest filled band and C1 the lowest empty one. Here a transition counts as allowed if f reaches 0.05 along some axis, as forbidden if it stays under 0.001, and as weak in between. These are the lowest at the points of the further run, among those from at most the 11 highest filled bands to at most the 7 lowest empty ones, with r²SCAN+rVV10+U's own energies.

At (0.333, 0, 0):

| ΔE (eV) | Spin | From | To | r² along x, y, z (Å²) | f along x | f along y | f along z | Kind |
| --- | --- | --- | --- | --- | --- | --- | --- | --- |
| 2.914 | 1 | V1 (O p 87%) | C1 (Eu f 96%) | 0.0001, 0.0000, 0.0000 | 0.0001 | 0.0000 | 0.0000 | forbidden |
| 3.027 | 1 | V1 (O p 87%) | C2 (Eu f 95%) | 0.0000, 0.0003, 0.0000 | 0.0000 | 0.0002 | 0.0000 | forbidden |
| 3.059 | 2 | V1 (O p 89%) | C1 (Eu f 95%) | 0.0003, 0.0002, 0.0001 | 0.0002 | 0.0001 | 0.0000 | forbidden |
| 3.102 | 2 | V2 (O p 85%) | C1 (Eu f 95%) | 0.0008, 0.0010, 0.0001 | 0.0006 | 0.0008 | 0.0001 | forbidden |
| 3.134 | 2 | V1 (O p 89%) | C2 (Eu f 95%) | 0.0001, 0.0001, 0.0000 | 0.0001 | 0.0001 | 0.0000 | forbidden |
| 3.160 | 1 | V2 (O p 89%) | C1 (Eu f 96%) | 0.0001, 0.0006, 0.0000 | 0.0000 | 0.0005 | 0.0000 | forbidden |
| 3.177 | 2 | V2 (O p 85%) | C2 (Eu f 95%) | 0.0009, 0.0000, 0.0001 | 0.0007 | 0.0000 | 0.0001 | forbidden |
| 3.273 | 1 | V2 (O p 89%) | C2 (Eu f 95%) | 0.0000, 0.0004, 0.0000 | 0.0000 | 0.0003 | 0.0000 | forbidden |
| 3.315 | 1 | V3 (O p 93%) | C1 (Eu f 96%) | 0.0002, 0.0504, 0.0001 | 0.0002 | 0.0438 | 0.0001 | weak |
| 3.335 | 2 | V3 (O p 93%) | C1 (Eu f 95%) | 0.0015, 0.0307, 0.0001 | 0.0013 | 0.0268 | 0.0001 | weak |
| 3.410 | 2 | V3 (O p 93%) | C2 (Eu f 95%) | 0.0192, 0.0088, 0.0001 | 0.0172 | 0.0079 | 0.0001 | weak |
| 3.427 | 1 | V3 (O p 93%) | C2 (Eu f 95%) | 0.0095, 0.0004, 0.0000 | 0.0086 | 0.0003 | 0.0000 | weak |

At Γ:

| ΔE (eV) | Spin | From | To | r² along x, y, z (Å²) | f along x | f along y | f along z | Kind |
| --- | --- | --- | --- | --- | --- | --- | --- | --- |
| 2.932 | 1 | V1 (O p 87%) | C1 (Eu f 95%) | 0.0000, 0.0000, 0.0000 | 0.0000 | 0.0000 | 0.0000 | forbidden |
| 3.044 | 1 | V1 (O p 87%) | C2 (Eu f 94%) | 0.0002, 0.0003, 0.0000 | 0.0001 | 0.0003 | 0.0000 | forbidden |
| 3.044 | 2 | V1 (O p 87%) | C1 (Eu f 94%) | 0.0000, 0.0004, 0.0001 | 0.0000 | 0.0003 | 0.0001 | forbidden |
| 3.103 | 2 | V2 (O p 88%) | C1 (Eu f 94%) | 0.0000, 0.0001, 0.0000 | 0.0000 | 0.0000 | 0.0000 | forbidden |
| 3.111 | 2 | V1 (O p 87%) | C2 (Eu f 94%) | 0.0001, 0.0000, 0.0000 | 0.0000 | 0.0000 | 0.0000 | forbidden |
| 3.171 | 2 | V2 (O p 88%) | C2 (Eu f 94%) | 0.0000, 0.0000, 0.0000 | 0.0000 | 0.0000 | 0.0000 | forbidden |
| 3.192 | 1 | V2 (O p 89%) | C1 (Eu f 95%) | 0.0000, 0.0010, 0.0000 | 0.0000 | 0.0008 | 0.0000 | forbidden |
| 3.208 | 1 | V3 (O p 85%) | C1 (Eu f 95%) | 0.0005, 0.0002, 0.0009 | 0.0004 | 0.0001 | 0.0007 | forbidden |
| 3.259 | 2 | V3 (O p 84%) | C1 (Eu f 94%) | 0.0000, 0.0001, 0.0014 | 0.0000 | 0.0000 | 0.0012 | weak |
| 3.304 | 1 | V2 (O p 89%) | C2 (Eu f 94%) | 0.0007, 0.0000, 0.0000 | 0.0006 | 0.0000 | 0.0000 | forbidden |
| 3.313 | 1 | V4 (O p 83%) | C1 (Eu f 95%) | 0.0000, 0.0000, 0.0001 | 0.0000 | 0.0000 | 0.0001 | forbidden |
| 3.320 | 1 | V3 (O p 85%) | C2 (Eu f 94%) | 0.0004, 0.0000, 0.0004 | 0.0003 | 0.0000 | 0.0003 | forbidden |

At (0.5, 0.5, 0):

| ΔE (eV) | Spin | From | To | r² along x, y, z (Å²) | f along x | f along y | f along z | Kind |
| --- | --- | --- | --- | --- | --- | --- | --- | --- |
| 3.426 | 2 | V1 (O p 93%) | C1 (Eu f 96%) | 0.0004, 0.0025, 0.0000 | 0.0003 | 0.0023 | 0.0000 | weak |
| 3.450 | 1 | V1 (O p 93%) | C1 (Eu f 95%) | 0.0022, 0.0046, 0.0001 | 0.0020 | 0.0042 | 0.0001 | weak |
| 3.474 | 1 | V1 (O p 93%) | C2 (Eu f 96%) | 0.0112, 0.0184, 0.0000 | 0.0102 | 0.0168 | 0.0000 | weak |
| 3.479 | 2 | V2 (O p 93%) | C1 (Eu f 96%) | 0.0001, 0.0020, 0.0001 | 0.0001 | 0.0018 | 0.0001 | weak |
| 3.480 | 2 | V1 (O p 93%) | C2 (Eu f 96%) | 0.0053, 0.0027, 0.0001 | 0.0048 | 0.0024 | 0.0001 | weak |
| 3.483 | 1 | V2 (O p 93%) | C1 (Eu f 95%) | 0.0063, 0.0222, 0.0000 | 0.0058 | 0.0203 | 0.0000 | weak |
| 3.508 | 1 | V2 (O p 93%) | C2 (Eu f 96%) | 0.0015, 0.0005, 0.0000 | 0.0014 | 0.0004 | 0.0000 | weak |
| 3.513 | 2 | V3 (O p 93%) | C1 (Eu f 96%) | 0.0162, 0.0346, 0.0002 | 0.0149 | 0.0319 | 0.0001 | weak |
| 3.533 | 2 | V2 (O p 93%) | C2 (Eu f 96%) | 0.0004, 0.0014, 0.0000 | 0.0003 | 0.0013 | 0.0000 | weak |
| 3.551 | 1 | V3 (O p 93%) | C1 (Eu f 95%) | 0.0014, 0.0176, 0.0000 | 0.0013 | 0.0164 | 0.0000 | weak |
| 3.567 | 2 | V3 (O p 93%) | C2 (Eu f 96%) | 0.0012, 0.0012, 0.0000 | 0.0011 | 0.0011 | 0.0000 | weak |
| 3.567 | 2 | V4 (O p 93%) | C1 (Eu f 96%) | 0.0001, 0.0021, 0.0000 | 0.0001 | 0.0020 | 0.0000 | weak |

The lowest transition, at (0.333, 0, 0), goes from O p 87% to Eu f 96%. It is forbidden. The lowest allowed one at the points listed lies 0.473 eV higher, at Γ.

#### The spectrum

These are rows of VASP's imaginary part, every 0.1 eV and then every 0.5, on the 3×2×2 mesh, from just under the gap, before any shift.

```
  frequency dependent IMAGINARY DIELECTRIC FUNCTION (independent particle, no local field effects) density-density
     E(ev)      X         Y         Z
    2.700000    0.000001    0.000000    0.000000
    2.800000    0.000037    0.000005    0.000008
    2.900000    0.000189    0.000157    0.000041
    3.000000    0.000768    0.001286    0.000160
    3.100000    0.002115    0.004489    0.000632
    3.200000    0.003765    0.030926    0.002481
    3.300000    0.024780    0.135819    0.004648
    3.400000    0.101201    0.189594    0.005487
    3.500000    0.103315    0.145834    0.006206
    3.600000    0.073042    0.136716    0.006895
    3.700000    0.164242    0.067656    0.006986
    3.800000    0.303954    0.035226    0.011901
    3.900000    0.366946    0.063176    0.029923
    4.000000    0.373894    0.075020    0.063034
    4.100000    0.271835    0.087148    0.097997
    4.200000    0.203207    0.086250    0.130487
    4.300000    0.165937    0.111076    0.157240
    4.400000    0.166248    0.157146    0.234830
    4.500000    0.253514    0.227046    0.563371
    4.600000    0.385594    0.354274    0.917198
    4.700000    0.525680    0.445383    1.004081
    4.800000    0.627284    0.551088    1.218965
    4.900000    0.856858    0.726508    1.440781
    5.000000    1.242848    0.870600    1.657504
    5.100000    1.437017    1.142158    1.408362
    5.200000    1.489734    1.631538    1.399011
    5.300000    1.640530    2.309993    1.569448
    5.400000    2.169726    2.707225    1.561636
    5.500000    2.790292    2.810283    1.498710
    5.600000    3.558928    3.238715    1.626827
    5.700000    3.799570    3.201909    1.853648
    5.800000    3.659904    3.205101    2.051493
    5.900000    3.586915    3.610729    2.252873
    6.000000    3.540567    3.594569    2.340325
    6.100000    3.429580    3.370640    2.489174
    6.200000    3.354554    3.479529    2.524358
    6.300000    3.281564    3.738073    2.470445
    6.400000    3.275797    3.911703    2.494763
    6.500000    3.365448    3.778161    2.708146
    6.600000    3.536533    3.648979    2.915687
    6.700000    3.605039    3.710360    2.883201
    6.800000    3.530600    3.680249    2.975128
    6.900000    3.538794    3.709733    3.243742
    7.000000    3.685077    3.806590    3.396040
    7.100000    3.941698    3.861987    3.477846
    7.200000    4.019427    3.829360    3.453205
    7.300000    3.955285    3.610065    3.404299
    7.400000    3.769055    3.475806    3.522831
    7.500000    3.630249    3.594443    3.558952
    7.600000    3.663332    3.660376    3.622916
    7.700000    3.692798    3.532560    3.692084
    7.800000    3.570812    3.562245    3.624144
    7.900000    3.518398    3.660995    3.493506
    8.000000    3.591384    3.633651    3.456935
    8.100000    3.566087    3.553382    3.453735
    8.200000    3.377320    3.437182    3.350070
    8.300000    3.290054    3.390192    3.295433
    8.400000    3.224998    3.495438    3.397715
    8.500000    3.213222    3.396006    3.388153
    8.600000    3.185047    3.259314    3.346512
    8.700000    3.235417    3.284150    3.231582
    8.800000    3.373232    3.476406    3.114356
    8.900000    3.572309    3.915429    3.148225
    9.000000    3.668318    4.254265    3.213187
    9.100000    3.733341    4.089180    3.439010
    9.200000    3.798648    3.807814    3.682567
    9.300000    3.793463    4.025526    4.015978
    9.400000    3.752651    4.566297    4.364631
    9.500000    3.977200    4.915525    4.316360
    9.600000    4.185394    4.827184    4.507180
    9.700000    4.118388    4.152920    4.725801
    9.800000    4.051280    3.708176    4.390775
    9.900000    4.065589    3.485550    4.341792
   10.000000    4.070260    3.408731    4.366902
   10.100000    3.927434    3.404524    4.310310
   10.200000    3.688950    3.474823    3.722631
   10.300000    3.494209    3.381654    3.278997
   10.400000    3.404471    3.386078    3.132924
   10.500000    3.336505    3.372752    3.064351
   10.600000    3.113077    3.200494    2.966254
   10.700000    2.922100    3.282888    2.853519
   10.800000    2.844653    3.336105    2.787046
   10.900000    2.731288    3.195002    2.765918
   11.000000    2.645019    3.014573    2.730738
   11.100000    2.649193    2.777895    2.755122
   11.200000    2.590628    2.614866    2.773951
   11.300000    2.475917    2.538889    2.668832
   11.400000    2.392432    2.474573    2.633622
   11.500000    2.352137    2.430757    2.732267
   11.600000    2.341950    2.365124    2.754450
   11.700000    2.363517    2.341576    2.666968
   11.800000    2.286419    2.328013    2.503173
   11.900000    2.247560    2.343589    2.403627
   12.000000    2.251802    2.300660    2.313226
   12.100000    2.200955    2.224314    2.232422
   12.200000    2.050360    2.104233    2.110968
   12.300000    1.913379    1.999499    2.011357
   12.400000    1.817352    1.917373    1.887379
   12.500000    1.707100    1.896771    1.774065
   12.600000    1.628568    1.852286    1.673579
   12.700000    1.560773    1.769317    1.583161
   12.800000    1.517562    1.713902    1.537513
   12.900000    1.437274    1.652921    1.462495
   13.000000    1.381370    1.534674    1.363580
   13.500000    1.257274    1.396630    1.175055
   14.000000    1.181530    1.178714    1.073024
   14.500000    1.036377    1.104663    0.986848
   15.000000    1.062622    1.095645    0.989889
   15.500000    1.247815    1.237138    1.089418
   16.000000    1.556854    1.545570    1.424142
   16.500000    2.376682    2.000672    2.446128
   17.000000    2.437737    2.071597    2.263784
   17.500000    2.586009    2.426583    2.240544
```

Every transition under 30 eV was moved up by the 0.162 eV that brings the gap to HSE06's, with its dipole kept, and ε₁ was found again. That takes the mean static permittivity from 3.54 to 3.50, with principal values from 3.36 to 3.60.

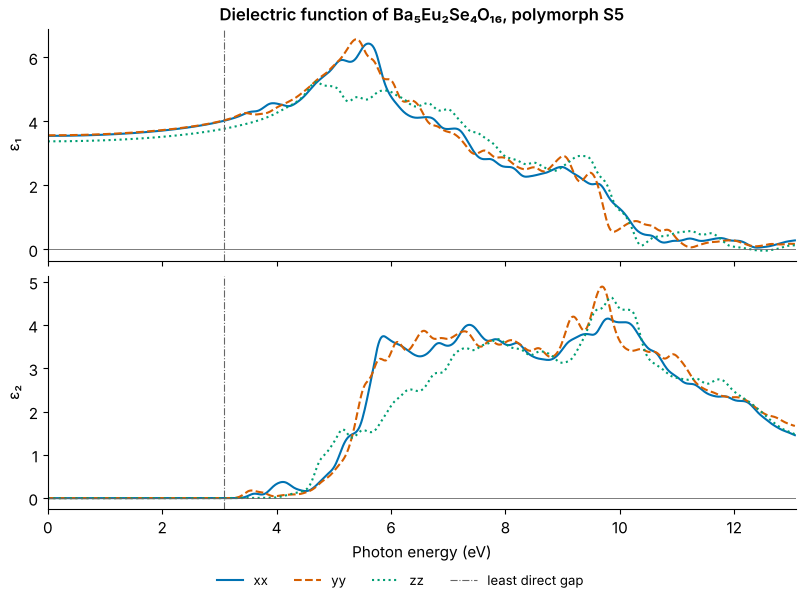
The real (top) and imaginary (bottom) diagonal parts of the dielectric tensor from independent transitions in r²SCAN+rVV10+U, moved up by 0.16 eV to HSE06's gap, smoothed by 0.05 eV.

The table gives the tensor that results, in the axes above, each value as a mean over 0.02 eV. The complex index is n + ik = √ε, the absorption coefficient is α = 4πk/λ, and the reflectance face on is |(√ε − 1)/(√ε + 1)|². In the table n, k and α are those of the mean of the tensor's diagonal, and R is the mean over its three principal polarisations.

| Energy (eV) | ε₁ xx | ε₁ yy | ε₁ zz | ε₁ xy | ε₁ xz | ε₁ yz | ε₂ xx | ε₂ yy | ε₂ zz | ε₂ xy | ε₂ xz | ε₂ yz | n | k | α (1/µm) | R (%) |
| --- | --- | --- | --- | --- | --- | --- | --- | --- | --- | --- | --- | --- | --- | --- | --- | --- |
| 0.0 | 3.55 | 3.57 | 3.38 | -0.03 | -0.05 | 0.00 | 0.00 | 0.00 | 0.00 | 0.00 | 0.00 | 0.00 | 1.871 | 0.000 | 0.00 | 9.2 |
| 0.5 | 3.56 | 3.58 | 3.39 | -0.03 | -0.05 | 0.00 | 0.00 | 0.00 | 0.00 | 0.00 | 0.00 | 0.00 | 1.873 | 0.000 | 0.00 | 9.2 |
| 1.0 | 3.59 | 3.61 | 3.41 | -0.03 | -0.06 | 0.00 | 0.00 | 0.00 | 0.00 | 0.00 | 0.00 | 0.00 | 1.880 | 0.000 | 0.00 | 9.3 |
| 1.5 | 3.64 | 3.66 | 3.46 | -0.03 | -0.06 | 0.00 | 0.00 | 0.00 | 0.00 | 0.00 | 0.00 | 0.00 | 1.893 | 0.000 | 0.00 | 9.5 |
| 2.0 | 3.71 | 3.73 | 3.52 | -0.04 | -0.06 | 0.00 | 0.00 | 0.00 | 0.00 | 0.00 | 0.00 | 0.00 | 1.912 | 0.000 | 0.00 | 9.8 |
| 2.1 | 3.73 | 3.75 | 3.54 | -0.04 | -0.06 | 0.00 | 0.00 | 0.00 | 0.00 | 0.00 | 0.00 | 0.00 | 1.916 | 0.000 | 0.00 | 9.9 |
| 2.2 | 3.75 | 3.77 | 3.55 | -0.04 | -0.06 | 0.00 | 0.00 | 0.00 | 0.00 | 0.00 | 0.00 | 0.00 | 1.921 | 0.000 | 0.00 | 9.9 |
| 2.3 | 3.78 | 3.79 | 3.57 | -0.04 | -0.06 | 0.00 | 0.00 | 0.00 | 0.00 | 0.00 | 0.00 | 0.00 | 1.927 | 0.000 | 0.00 | 10.0 |
| 2.4 | 3.80 | 3.81 | 3.59 | -0.04 | -0.06 | 0.00 | 0.00 | 0.00 | 0.00 | 0.00 | 0.00 | 0.00 | 1.933 | 0.000 | 0.00 | 10.1 |
| 2.5 | 3.82 | 3.84 | 3.61 | -0.04 | -0.07 | 0.00 | 0.00 | 0.00 | 0.00 | 0.00 | 0.00 | 0.00 | 1.939 | 0.000 | 0.00 | 10.2 |
| 2.6 | 3.85 | 3.86 | 3.64 | -0.04 | -0.07 | 0.00 | 0.00 | 0.00 | 0.00 | 0.00 | 0.00 | 0.00 | 1.945 | 0.000 | 0.00 | 10.3 |
| 2.7 | 3.88 | 3.89 | 3.66 | -0.04 | -0.07 | 0.00 | 0.00 | 0.00 | 0.00 | 0.00 | 0.00 | 0.00 | 1.952 | 0.000 | 0.00 | 10.4 |
| 2.8 | 3.91 | 3.93 | 3.69 | -0.04 | -0.07 | 0.00 | 0.00 | 0.00 | 0.00 | 0.00 | 0.00 | 0.00 | 1.960 | 0.000 | 0.00 | 10.5 |
| 2.9 | 3.95 | 3.96 | 3.71 | -0.04 | -0.07 | 0.00 | 0.00 | 0.00 | 0.00 | 0.00 | 0.00 | 0.00 | 1.968 | 0.000 | 0.00 | 10.6 |
| 3.0 | 3.99 | 4.00 | 3.74 | -0.04 | -0.07 | 0.00 | 0.00 | 0.00 | 0.00 | 0.00 | 0.00 | 0.00 | 1.977 | 0.000 | 0.00 | 10.8 |
| 3.1 | 4.03 | 4.04 | 3.78 | -0.04 | -0.07 | 0.00 | 0.00 | 0.00 | 0.00 | 0.00 | 0.00 | 0.00 | 1.988 | 0.000 | 0.00 | 10.9 |
| 3.2 | 4.08 | 4.10 | 3.81 | -0.04 | -0.08 | 0.00 | 0.00 | 0.00 | 0.00 | 0.00 | 0.00 | 0.00 | 1.999 | 0.000 | 0.01 | 11.1 |
| 3.3 | 4.13 | 4.16 | 3.85 | -0.05 | -0.08 | 0.00 | 0.00 | 0.01 | 0.00 | 0.00 | 0.00 | 0.00 | 2.012 | 0.001 | 0.03 | 11.3 |
| 3.4 | 4.20 | 4.26 | 3.89 | -0.05 | -0.08 | 0.00 | 0.01 | 0.06 | 0.00 | 0.00 | 0.00 | 0.00 | 2.030 | 0.006 | 0.19 | 11.5 |
| 3.5 | 4.29 | 4.27 | 3.94 | -0.06 | -0.08 | 0.00 | 0.05 | 0.17 | 0.00 | -0.01 | 0.00 | 0.00 | 2.041 | 0.019 | 0.66 | 11.7 |
| 3.6 | 4.31 | 4.21 | 3.99 | -0.05 | -0.09 | 0.00 | 0.12 | 0.17 | 0.01 | -0.02 | 0.00 | 0.00 | 2.042 | 0.024 | 0.88 | 11.7 |
| 3.7 | 4.34 | 4.23 | 4.04 | -0.04 | -0.09 | 0.00 | 0.08 | 0.14 | 0.01 | 0.00 | 0.00 | 0.00 | 2.051 | 0.019 | 0.70 | 11.9 |
| 3.8 | 4.48 | 4.24 | 4.10 | -0.05 | -0.10 | 0.00 | 0.09 | 0.12 | 0.01 | -0.01 | 0.00 | 0.00 | 2.068 | 0.017 | 0.67 | 12.1 |
| 3.9 | 4.58 | 4.32 | 4.18 | -0.04 | -0.11 | 0.00 | 0.22 | 0.05 | 0.01 | -0.01 | 0.00 | 0.00 | 2.088 | 0.022 | 0.87 | 12.4 |
| 4.0 | 4.56 | 4.44 | 4.27 | -0.04 | -0.11 | 0.01 | 0.34 | 0.04 | 0.02 | 0.01 | 0.00 | 0.00 | 2.103 | 0.032 | 1.28 | 12.7 |
| 4.1 | 4.52 | 4.52 | 4.36 | -0.05 | -0.12 | 0.00 | 0.38 | 0.07 | 0.04 | 0.00 | -0.01 | 0.00 | 2.114 | 0.039 | 1.62 | 12.8 |
| 4.2 | 4.46 | 4.61 | 4.46 | -0.04 | -0.12 | 0.00 | 0.35 | 0.08 | 0.08 | 0.01 | -0.01 | 0.00 | 2.124 | 0.039 | 1.68 | 13.0 |
| 4.3 | 4.52 | 4.70 | 4.56 | -0.05 | -0.13 | 0.00 | 0.23 | 0.09 | 0.11 | 0.02 | -0.01 | 0.00 | 2.144 | 0.034 | 1.47 | 13.2 |
| 4.4 | 4.65 | 4.83 | 4.67 | -0.06 | -0.14 | 0.02 | 0.19 | 0.09 | 0.14 | 0.01 | 0.00 | 0.01 | 2.172 | 0.032 | 1.43 | 13.7 |
| 4.5 | 4.82 | 4.97 | 4.85 | -0.06 | -0.16 | 0.01 | 0.15 | 0.13 | 0.17 | 0.01 | -0.01 | 0.02 | 2.209 | 0.034 | 1.57 | 14.2 |
| 4.6 | 5.03 | 5.12 | 5.13 | -0.06 | -0.18 | -0.01 | 0.19 | 0.17 | 0.31 | 0.02 | -0.01 | 0.02 | 2.258 | 0.050 | 2.32 | 14.9 |
| 4.7 | 5.23 | 5.30 | 5.28 | -0.08 | -0.23 | -0.02 | 0.30 | 0.27 | 0.73 | 0.04 | -0.03 | 0.01 | 2.297 | 0.095 | 4.51 | 15.6 |
| 4.8 | 5.38 | 5.42 | 5.12 | -0.12 | -0.24 | -0.01 | 0.44 | 0.40 | 0.96 | 0.05 | -0.11 | 0.01 | 2.307 | 0.130 | 6.32 | 15.8 |
| 4.9 | 5.51 | 5.56 | 5.12 | -0.16 | -0.20 | -0.03 | 0.57 | 0.48 | 1.09 | 0.02 | -0.14 | 0.01 | 2.329 | 0.153 | 7.60 | 16.1 |
| 5.0 | 5.71 | 5.76 | 5.09 | -0.17 | -0.25 | -0.03 | 0.68 | 0.62 | 1.28 | -0.02 | -0.14 | -0.02 | 2.357 | 0.183 | 9.25 | 16.6 |
| 5.1 | 5.94 | 5.92 | 5.00 | -0.16 | -0.24 | -0.01 | 1.00 | 0.78 | 1.55 | -0.04 | -0.31 | -0.02 | 2.382 | 0.234 | 12.07 | 17.1 |
| 5.2 | 5.91 | 6.16 | 4.63 | -0.18 | -0.04 | -0.02 | 1.34 | 0.95 | 1.60 | -0.04 | -0.33 | -0.03 | 2.374 | 0.273 | 14.38 | 17.2 |
| 5.3 | 5.84 | 6.45 | 4.65 | -0.24 | 0.01 | 0.02 | 1.47 | 1.30 | 1.36 | -0.07 | -0.23 | -0.04 | 2.394 | 0.288 | 15.45 | 17.4 |
| 5.4 | 5.97 | 6.62 | 4.79 | -0.24 | 0.02 | 0.05 | 1.51 | 1.88 | 1.47 | -0.21 | -0.20 | 0.00 | 2.431 | 0.334 | 18.26 | 18.1 |
| 5.5 | 6.33 | 6.38 | 4.71 | -0.13 | 0.05 | 0.01 | 1.80 | 2.54 | 1.59 | -0.26 | -0.13 | 0.04 | 2.444 | 0.405 | 22.56 | 18.6 |
| 5.6 | 6.46 | 5.98 | 4.67 | -0.08 | -0.01 | -0.06 | 2.41 | 2.70 | 1.53 | -0.27 | -0.07 | 0.02 | 2.431 | 0.456 | 25.86 | 18.7 |
| 5.7 | 6.37 | 5.96 | 4.82 | 0.04 | -0.09 | -0.07 | 3.08 | 2.97 | 1.52 | -0.27 | -0.12 | -0.07 | 2.446 | 0.516 | 29.80 | 19.3 |
| 5.8 | 5.78 | 5.50 | 4.97 | 0.08 | -0.04 | -0.01 | 3.73 | 3.28 | 1.72 | -0.13 | -0.22 | -0.13 | 2.404 | 0.605 | 35.58 | 19.6 |
| 5.9 | 5.10 | 5.28 | 4.97 | -0.04 | 0.06 | 0.12 | 3.74 | 3.13 | 1.92 | -0.14 | -0.16 | -0.14 | 2.347 | 0.625 | 37.35 | 19.1 |
| 6.0 | 4.77 | 5.36 | 4.94 | 0.04 | 0.01 | 0.22 | 3.64 | 3.35 | 2.14 | -0.24 | -0.10 | 0.00 | 2.334 | 0.652 | 39.66 | 19.2 |
| 6.1 | 4.55 | 4.95 | 4.80 | 0.17 | -0.02 | 0.14 | 3.57 | 3.68 | 2.29 | -0.20 | -0.14 | 0.16 | 2.290 | 0.694 | 42.89 | 19.1 |
| 6.2 | 4.32 | 4.58 | 4.74 | 0.20 | 0.04 | 0.00 | 3.51 | 3.48 | 2.40 | -0.01 | -0.17 | 0.18 | 2.244 | 0.697 | 43.83 | 18.6 |
| 6.3 | 4.19 | 4.65 | 4.59 | 0.06 | 0.10 | -0.09 | 3.41 | 3.38 | 2.53 | 0.04 | -0.10 | 0.10 | 2.228 | 0.697 | 44.50 | 18.3 |
| 6.4 | 4.12 | 4.66 | 4.46 | 0.02 | 0.06 | -0.08 | 3.32 | 3.58 | 2.49 | -0.02 | -0.01 | 0.03 | 2.216 | 0.706 | 45.81 | 18.3 |
| 6.5 | 4.12 | 4.47 | 4.48 | 0.01 | -0.01 | -0.07 | 3.27 | 3.82 | 2.47 | -0.04 | -0.01 | -0.02 | 2.208 | 0.721 | 47.49 | 18.4 |
| 6.6 | 4.14 | 4.09 | 4.57 | 0.08 | -0.05 | 0.00 | 3.31 | 3.90 | 2.56 | -0.08 | -0.02 | -0.05 | 2.195 | 0.742 | 49.62 | 18.5 |
| 6.7 | 4.13 | 3.88 | 4.56 | 0.11 | -0.08 | 0.03 | 3.42 | 3.70 | 2.81 | 0.05 | -0.08 | 0.01 | 2.183 | 0.759 | 51.51 | 18.5 |
| 6.8 | 3.99 | 3.87 | 4.35 | -0.03 | -0.06 | 0.01 | 3.60 | 3.68 | 2.91 | 0.11 | -0.09 | 0.04 | 2.165 | 0.785 | 54.09 | 18.6 |
| 6.9 | 3.78 | 3.74 | 4.34 | -0.11 | -0.08 | -0.04 | 3.56 | 3.71 | 2.89 | 0.00 | -0.14 | 0.07 | 2.140 | 0.791 | 55.34 | 18.5 |
| 7.0 | 3.76 | 3.67 | 4.41 | -0.07 | -0.01 | -0.10 | 3.51 | 3.67 | 3.06 | -0.05 | -0.18 | 0.02 | 2.141 | 0.797 | 56.55 | 18.5 |
| 7.1 | 3.78 | 3.63 | 4.25 | -0.08 | 0.06 | -0.08 | 3.58 | 3.75 | 3.34 | -0.05 | -0.13 | -0.06 | 2.139 | 0.831 | 59.78 | 18.9 |
| 7.2 | 3.76 | 3.48 | 4.03 | -0.08 | 0.02 | -0.02 | 3.78 | 3.83 | 3.42 | -0.11 | -0.05 | -0.07 | 2.123 | 0.866 | 63.19 | 19.2 |
| 7.3 | 3.50 | 3.27 | 3.83 | -0.02 | -0.05 | -0.01 | 3.99 | 3.88 | 3.49 | -0.14 | -0.07 | -0.05 | 2.088 | 0.907 | 67.13 | 19.4 |
| 7.4 | 3.19 | 3.01 | 3.67 | 0.01 | -0.04 | 0.01 | 4.02 | 3.76 | 3.42 | -0.11 | -0.13 | -0.07 | 2.033 | 0.918 | 68.84 | 19.1 |
| 7.5 | 2.91 | 2.98 | 3.67 | 0.01 | -0.02 | 0.06 | 3.90 | 3.53 | 3.44 | -0.12 | -0.11 | -0.04 | 2.001 | 0.905 | 68.77 | 18.6 |
| 7.6 | 2.81 | 3.10 | 3.54 | 0.06 | -0.03 | 0.03 | 3.71 | 3.49 | 3.55 | -0.13 | -0.13 | 0.00 | 1.990 | 0.900 | 69.30 | 18.4 |
| 7.7 | 2.84 | 3.06 | 3.42 | 0.09 | -0.03 | 0.02 | 3.61 | 3.66 | 3.57 | -0.06 | -0.11 | -0.03 | 1.984 | 0.911 | 71.08 | 18.5 |
| 7.8 | 2.79 | 2.87 | 3.30 | 0.06 | -0.06 | 0.08 | 3.69 | 3.61 | 3.65 | -0.06 | -0.16 | -0.04 | 1.963 | 0.930 | 73.49 | 18.6 |
| 7.9 | 2.63 | 2.88 | 3.07 | 0.08 | -0.01 | 0.11 | 3.65 | 3.53 | 3.69 | -0.02 | -0.20 | 0.06 | 1.933 | 0.937 | 75.04 | 18.5 |
| 8.0 | 2.58 | 2.87 | 2.89 | 0.04 | 0.03 | 0.02 | 3.54 | 3.61 | 3.57 | -0.02 | -0.17 | 0.11 | 1.911 | 0.935 | 75.78 | 18.2 |
| 8.1 | 2.58 | 2.73 | 2.84 | 0.09 | 0.00 | -0.02 | 3.54 | 3.67 | 3.48 | -0.03 | -0.17 | 0.08 | 1.898 | 0.938 | 77.04 | 18.2 |
| 8.2 | 2.47 | 2.58 | 2.80 | 0.07 | 0.02 | -0.05 | 3.62 | 3.61 | 3.46 | 0.07 | -0.23 | 0.06 | 1.875 | 0.949 | 78.89 | 18.2 |
| 8.3 | 2.27 | 2.51 | 2.69 | -0.04 | 0.10 | -0.06 | 3.49 | 3.52 | 3.44 | 0.08 | -0.24 | 0.04 | 1.840 | 0.946 | 79.58 | 17.9 |
| 8.4 | 2.28 | 2.51 | 2.66 | -0.09 | 0.17 | -0.09 | 3.33 | 3.40 | 3.30 | 0.01 | -0.19 | 0.00 | 1.823 | 0.916 | 78.02 | 17.3 |
| 8.5 | 2.30 | 2.59 | 2.74 | -0.07 | 0.17 | -0.05 | 3.26 | 3.43 | 3.33 | -0.05 | -0.11 | -0.05 | 1.837 | 0.909 | 78.35 | 17.2 |
| 8.6 | 2.35 | 2.48 | 2.64 | -0.04 | 0.12 | -0.01 | 3.22 | 3.49 | 3.40 | -0.07 | -0.05 | -0.02 | 1.828 | 0.922 | 80.39 | 17.4 |
| 8.7 | 2.39 | 2.42 | 2.54 | -0.03 | 0.05 | -0.04 | 3.20 | 3.32 | 3.38 | -0.08 | -0.06 | -0.01 | 1.811 | 0.911 | 80.33 | 17.0 |
| 8.8 | 2.47 | 2.59 | 2.46 | 0.00 | 0.02 | -0.05 | 3.19 | 3.25 | 3.32 | -0.10 | -0.12 | -0.05 | 1.818 | 0.894 | 79.76 | 16.8 |
| 8.9 | 2.56 | 2.79 | 2.45 | 0.04 | 0.06 | -0.01 | 3.28 | 3.33 | 3.17 | -0.10 | -0.20 | -0.08 | 1.840 | 0.887 | 79.98 | 16.9 |
| 9.0 | 2.59 | 2.95 | 2.59 | 0.10 | 0.15 | 0.06 | 3.45 | 3.60 | 3.12 | -0.04 | -0.18 | -0.04 | 1.878 | 0.902 | 82.31 | 17.4 |
| 9.1 | 2.49 | 2.84 | 2.71 | 0.04 | 0.16 | -0.01 | 3.62 | 4.08 | 3.16 | 0.09 | -0.11 | 0.04 | 1.895 | 0.955 | 88.11 | 18.4 |
| 9.2 | 2.36 | 2.34 | 2.88 | -0.13 | 0.12 | -0.09 | 3.69 | 4.25 | 3.27 | 0.04 | -0.12 | -0.06 | 1.876 | 0.996 | 92.85 | 19.1 |
| 9.3 | 2.26 | 2.06 | 2.93 | -0.09 | 0.15 | 0.02 | 3.77 | 3.98 | 3.54 | -0.10 | -0.16 | -0.14 | 1.856 | 1.014 | 95.54 | 19.3 |
| 9.4 | 2.12 | 2.29 | 2.92 | -0.04 | 0.25 | 0.09 | 3.80 | 3.82 | 3.76 | -0.11 | -0.16 | -0.06 | 1.865 | 1.017 | 96.94 | 19.4 |
| 9.5 | 2.02 | 2.46 | 2.84 | -0.01 | 0.27 | 0.07 | 3.78 | 4.22 | 4.17 | -0.10 | -0.04 | -0.03 | 1.894 | 1.071 | 103.15 | 20.5 |
| 9.6 | 2.08 | 2.12 | 2.39 | -0.01 | 0.22 | 0.09 | 3.80 | 4.74 | 4.39 | -0.10 | -0.01 | -0.02 | 1.875 | 1.149 | 111.76 | 21.7 |
| 9.7 | 1.98 | 1.43 | 2.21 | -0.02 | 0.22 | 0.10 | 4.09 | 4.97 | 4.37 | -0.10 | 0.00 | 0.03 | 1.834 | 1.220 | 119.95 | 23.0 |
| 9.8 | 1.63 | 0.65 | 1.97 | 0.02 | 0.23 | 0.07 | 4.17 | 4.58 | 4.64 | -0.14 | 0.05 | 0.09 | 1.747 | 1.278 | 126.98 | 24.1 |
| 9.9 | 1.42 | 0.53 | 1.40 | 0.03 | 0.20 | -0.03 | 4.08 | 3.93 | 4.61 | -0.07 | 0.10 | 0.09 | 1.653 | 1.272 | 127.64 | 23.8 |
| 10.0 | 1.28 | 0.64 | 1.23 | -0.02 | 0.13 | -0.05 | 4.06 | 3.61 | 4.34 | -0.11 | 0.11 | 0.01 | 1.611 | 1.243 | 126.01 | 23.0 |
| 10.1 | 1.09 | 0.77 | 1.05 | 0.00 | 0.12 | -0.01 | 4.07 | 3.45 | 4.36 | -0.17 | 0.08 | -0.03 | 1.590 | 1.246 | 127.57 | 23.0 |
| 10.2 | 0.82 | 0.86 | 0.75 | 0.08 | 0.10 | 0.05 | 4.03 | 3.40 | 4.37 | -0.22 | 0.11 | -0.01 | 1.553 | 1.266 | 130.88 | 23.4 |
| 10.3 | 0.58 | 0.91 | 0.21 | 0.20 | 0.07 | 0.05 | 3.83 | 3.43 | 4.12 | -0.15 | 0.09 | 0.04 | 1.484 | 1.279 | 133.53 | 24.0 |
| 10.4 | 0.48 | 0.80 | 0.09 | 0.18 | 0.06 | 0.02 | 3.62 | 3.45 | 3.51 | -0.05 | 0.08 | 0.05 | 1.417 | 1.245 | 131.26 | 23.5 |
| 10.5 | 0.45 | 0.77 | 0.28 | 0.14 | 0.05 | 0.00 | 3.44 | 3.37 | 3.21 | -0.04 | 0.08 | 0.06 | 1.392 | 1.199 | 127.63 | 22.3 |
| 10.6 | 0.41 | 0.71 | 0.39 | 0.14 | 0.04 | -0.02 | 3.41 | 3.40 | 3.11 | -0.03 | 0.07 | 0.07 | 1.388 | 1.192 | 128.07 | 22.1 |
| 10.7 | 0.23 | 0.56 | 0.41 | 0.16 | 0.04 | -0.08 | 3.26 | 3.30 | 3.03 | -0.01 | 0.07 | 0.04 | 1.346 | 1.188 | 128.78 | 22.2 |
| 10.8 | 0.21 | 0.63 | 0.41 | 0.16 | 0.03 | -0.07 | 3.02 | 3.19 | 2.92 | 0.05 | 0.06 | -0.02 | 1.321 | 1.152 | 126.16 | 21.4 |
| 10.9 | 0.27 | 0.57 | 0.48 | 0.09 | 0.04 | -0.02 | 2.88 | 3.35 | 2.81 | 0.10 | 0.07 | -0.05 | 1.320 | 1.142 | 126.16 | 21.1 |
| 11.0 | 0.27 | 0.31 | 0.53 | 0.00 | 0.00 | 0.00 | 2.81 | 3.29 | 2.78 | 0.06 | 0.09 | -0.03 | 1.294 | 1.143 | 127.44 | 21.2 |
| 11.1 | 0.29 | 0.17 | 0.55 | 0.01 | -0.04 | 0.00 | 2.68 | 3.13 | 2.76 | -0.01 | 0.06 | -0.02 | 1.267 | 1.127 | 126.83 | 20.9 |
| 11.2 | 0.35 | 0.06 | 0.57 | 0.05 | -0.03 | -0.01 | 2.64 | 2.93 | 2.73 | -0.02 | 0.01 | -0.03 | 1.247 | 1.108 | 125.80 | 20.6 |
| 11.3 | 0.32 | 0.08 | 0.57 | 0.09 | -0.01 | 0.01 | 2.64 | 2.70 | 2.78 | 0.00 | 0.02 | -0.04 | 1.234 | 1.097 | 125.62 | 20.4 |
| 11.4 | 0.26 | 0.15 | 0.46 | 0.08 | -0.05 | 0.04 | 2.55 | 2.58 | 2.74 | 0.06 | 0.01 | -0.02 | 1.210 | 1.084 | 125.24 | 20.2 |
| 11.5 | 0.28 | 0.20 | 0.47 | 0.00 | -0.03 | 0.03 | 2.44 | 2.50 | 2.63 | 0.06 | -0.04 | 0.00 | 1.195 | 1.056 | 123.05 | 19.5 |
| 11.6 | 0.32 | 0.24 | 0.53 | -0.01 | -0.01 | 0.02 | 2.38 | 2.47 | 2.68 | 0.01 | -0.05 | 0.00 | 1.203 | 1.042 | 122.48 | 19.0 |
| 11.7 | 0.35 | 0.23 | 0.43 | -0.01 | 0.04 | 0.03 | 2.34 | 2.40 | 2.75 | -0.01 | -0.06 | -0.01 | 1.195 | 1.045 | 123.97 | 19.2 |
| 11.8 | 0.36 | 0.28 | 0.26 | 0.00 | 0.06 | 0.06 | 2.36 | 2.36 | 2.74 | -0.05 | -0.01 | -0.01 | 1.184 | 1.049 | 125.52 | 19.3 |
| 11.9 | 0.29 | 0.28 | 0.11 | 0.04 | 0.02 | 0.07 | 2.34 | 2.33 | 2.60 | -0.06 | 0.02 | 0.04 | 1.154 | 1.051 | 126.74 | 19.6 |
| 12.0 | 0.27 | 0.29 | 0.09 | 0.06 | -0.01 | 0.03 | 2.26 | 2.34 | 2.46 | -0.05 | -0.02 | 0.08 | 1.135 | 1.036 | 125.96 | 19.4 |
| 12.1 | 0.27 | 0.23 | 0.06 | 0.08 | 0.00 | -0.01 | 2.25 | 2.33 | 2.37 | -0.04 | -0.08 | 0.08 | 1.120 | 1.033 | 126.71 | 19.5 |
| 12.2 | 0.20 | 0.16 | 0.04 | 0.10 | 0.07 | -0.04 | 2.25 | 2.27 | 2.28 | -0.01 | -0.08 | 0.04 | 1.096 | 1.033 | 127.76 | 19.7 |
| 12.3 | 0.09 | 0.11 | -0.01 | 0.10 | 0.10 | -0.02 | 2.15 | 2.18 | 2.19 | 0.02 | -0.06 | 0.01 | 1.058 | 1.029 | 128.23 | 20.1 |
| 12.4 | 0.05 | 0.10 | -0.03 | 0.08 | 0.13 | 0.00 | 1.99 | 2.06 | 2.07 | 0.04 | -0.02 | 0.02 | 1.020 | 1.001 | 125.75 | 19.8 |
| 12.5 | 0.08 | 0.12 | -0.04 | 0.05 | 0.11 | -0.02 | 1.88 | 1.97 | 1.97 | 0.05 | 0.03 | 0.04 | 0.998 | 0.972 | 123.17 | 19.2 |
| 12.6 | 0.09 | 0.17 | -0.03 | 0.03 | 0.08 | -0.03 | 1.77 | 1.90 | 1.84 | 0.04 | 0.04 | 0.03 | 0.979 | 0.939 | 119.95 | 18.5 |
| 12.7 | 0.14 | 0.17 | 0.00 | 0.03 | 0.07 | -0.03 | 1.68 | 1.89 | 1.74 | 0.02 | 0.03 | 0.01 | 0.968 | 0.913 | 117.46 | 17.8 |
| 12.8 | 0.19 | 0.15 | 0.04 | 0.04 | 0.08 | -0.02 | 1.60 | 1.82 | 1.64 | 0.03 | 0.04 | 0.01 | 0.952 | 0.885 | 114.77 | 17.2 |
| 12.9 | 0.24 | 0.17 | 0.11 | 0.03 | 0.06 | -0.02 | 1.54 | 1.74 | 1.56 | 0.04 | 0.06 | 0.02 | 0.948 | 0.852 | 111.36 | 16.1 |
| 13.0 | 0.27 | 0.18 | 0.13 | 0.00 | 0.04 | -0.04 | 1.49 | 1.70 | 1.52 | 0.03 | 0.05 | 0.01 | 0.941 | 0.834 | 109.84 | 15.7 |
| 13.5 | 0.48 | 0.38 | 0.39 | 0.01 | 0.03 | 0.01 | 1.33 | 1.48 | 1.24 | 0.03 | 0.07 | -0.01 | 0.957 | 0.706 | 96.64 | 11.6 |
| 14.0 | 0.70 | 0.49 | 0.62 | 0.05 | -0.02 | 0.00 | 1.23 | 1.22 | 1.10 | 0.02 | 0.06 | -0.02 | 0.983 | 0.603 | 85.51 | 8.5 |
| 14.5 | 0.85 | 0.73 | 0.79 | 0.03 | -0.07 | -0.01 | 1.07 | 1.11 | 1.05 | 0.04 | 0.04 | 0.01 | 1.032 | 0.522 | 76.69 | 6.3 |
| 15.0 | 1.14 | 1.06 | 1.06 | -0.03 | -0.01 | -0.02 | 1.07 | 1.04 | 0.98 | 0.05 | 0.00 | 0.01 | 1.138 | 0.452 | 68.69 | 4.7 |
| 15.5 | 1.49 | 1.26 | 1.39 | -0.01 | -0.03 | 0.00 | 1.21 | 1.20 | 1.04 | 0.01 | -0.01 | 0.00 | 1.259 | 0.456 | 71.57 | 5.2 |
| 16.0 | 1.68 | 1.47 | 1.66 | -0.03 | 0.04 | -0.01 | 1.38 | 1.43 | 1.28 | 0.02 | -0.02 | -0.01 | 1.363 | 0.501 | 81.23 | 6.6 |
| 16.5 | 1.79 | 1.51 | 1.88 | -0.08 | 0.03 | -0.02 | 2.18 | 1.85 | 2.23 | -0.03 | -0.04 | 0.00 | 1.489 | 0.701 | 117.18 | 10.9 |
| 17.0 | 1.20 | 1.23 | 1.15 | 0.06 | 0.05 | 0.03 | 2.37 | 2.09 | 2.18 | -0.04 | 0.07 | 0.02 | 1.362 | 0.812 | 139.97 | 12.7 |
| 17.5 | 0.88 | 1.10 | 0.91 | 0.03 | 0.00 | -0.02 | 2.56 | 2.29 | 2.19 | 0.00 | -0.04 | -0.02 | 1.323 | 0.887 | 157.33 | 14.4 |
| 18.0 | 0.42 | 0.63 | 0.70 | -0.04 | -0.08 | -0.01 | 2.49 | 2.42 | 2.31 | -0.01 | 0.08 | 0.01 | 1.238 | 0.973 | 177.46 | 16.9 |

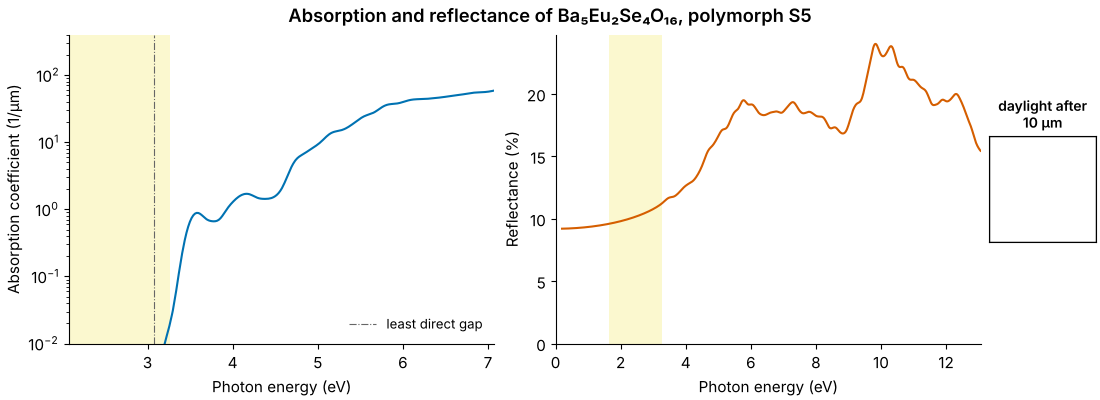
The absorption coefficient of the mean permittivity (left), and the reflectance face on as a mean over polarisations, smoothed by 0.05 eV (middle), moved up by 0.16 eV to HSE06's gap. Yellow marks the visible range. The square is the colour of daylight after 10 µm of the crystal, with no loss to reflection.

Daylight that has passed 10 µm of the crystal has the CIELAB coordinates L* 100, a* 0, b* 0, which is colourless. With no shift it has L* 100, a* 0, b* 0, which is colourless. Daylight and the eye are the CIE's standards, D65 and the observer of 1931. Excitons, which are left out, absorb below the gap, and so could colour it.

These are the most prominent peaks of the mean ε₂ between bands below 13 eV, after smoothing by 0.1 eV. The shares are those of the transitions within 0.25 eV of each, by the shells on which they start and end.

| Energy (eV) | ε₂ | Largest shares |
| --- | --- | --- |
| 7.32 | 3.73 | O p → O p 23%, O p → Ba d 20% and O p → Se p 16% |
| 9.74 | 4.40 | O p → Ba d 18%, O p → O p 17% and O p → Eu f 12% |

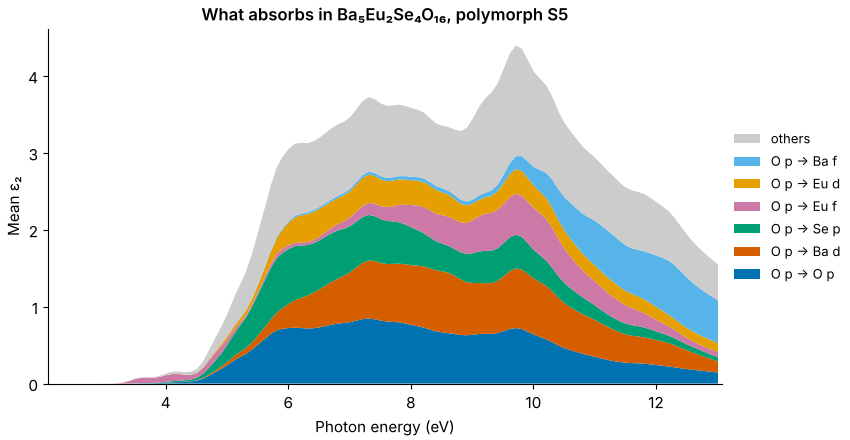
The mean ε₂, moved up by 0.16 eV to HSE06's gap, smoothed by 0.1 eV and split by the shells on which its transitions start and end. The shares are those at the coarser mesh's points, by the states' weights in the atoms' spheres.

#### Energy loss and films

A fast electron loses energy in proportion to −Im(1/ε), which peaks at a plasmon, where ε₁ passes through zero. A peak at which ε₁ stays far from zero comes from transitions between bands, and the main plasmon can lie above the range shown. Local fields, which are left out, move such peaks, and transitions above 30 eV count here only by their static part.

A free-standing film of thickness d passes the share |(1 − r²) e^(iδ) / (1 − r² e^(2iδ))|² of the light, with r = (√ε − 1)/(√ε + 1) and δ = 2π √ε d/λ. The table gives it in %, for the mean permittivity.

| Wavelength (nm) | 50 nm | 200 nm | 1000 nm |
| --- | --- | --- | --- |
| 193 | 7.3 | 0.0 | 0.0 |
| 248 | 54.8 | 11.3 | 0.0 |
| 355 | 62.3 | 63.8 | 36.9 |
| 405 | 64.7 | 99.1 | 83.5 |
| 486 | 68.5 | 68.4 | 100.0 |
| 589 | 73.8 | 75.7 | 67.3 |
| 656 | 77.0 | 89.7 | 87.3 |
| 1064 | 88.7 | 77.6 | 69.0 |
| 1550 | 94.1 | 68.9 | 70.2 |
| 2500 | 97.6 | 77.3 | 69.0 |

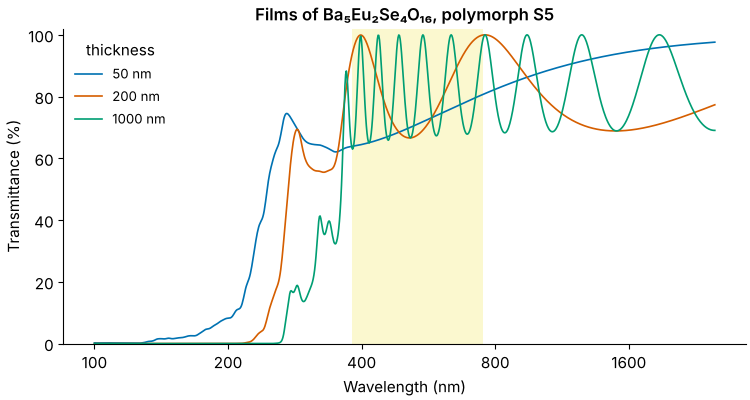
The transmittance of free-standing films of fine grains, with their interference fringes, moved up by 0.16 eV to HSE06's gap. Yellow marks the visible range.

#### Refractive index

Under the gap the principal indices are the roots of the tensor's eigenvalues, and the birefringence is the greatest less the least. The lattice's part, which lowers the index in the infrared, is left out.

| Wavelength (nm) | Least | Middle | Greatest | Mean | Birefringence |
| --- | --- | --- | --- | --- | --- |
| 486 | 1.899 | 1.954 | 1.973 | 1.942 | 0.074 |
| 589 | 1.876 | 1.928 | 1.946 | 1.916 | 0.070 |
| 656 | 1.867 | 1.918 | 1.936 | 1.907 | 0.068 |
| 1064 | 1.846 | 1.894 | 1.911 | 1.884 | 0.065 |
| 1550 | 1.840 | 1.887 | 1.904 | 1.877 | 0.064 |
| 2500 | 1.836 | 1.883 | 1.900 | 1.873 | 0.063 |
| 5000 | 1.835 | 1.881 | 1.898 | 1.871 | 0.063 |

The Abbe number is (n₅₈₉ − 1)/(n₄₈₆ − n₆₅₆) = 0.9165/0.03495 = 26. Infrared phonons and excitons, which are missing, would both lower it.

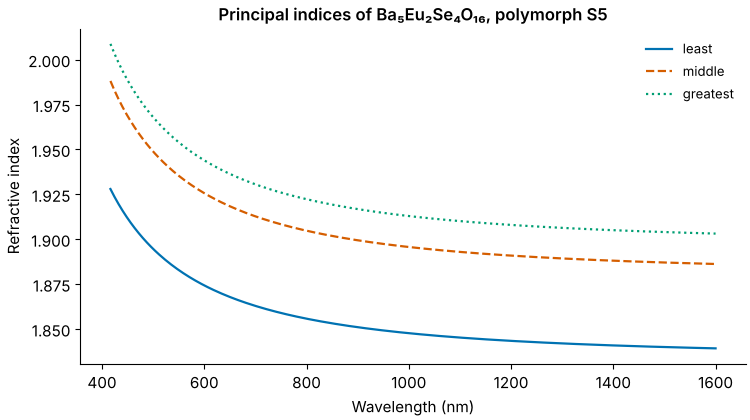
The three principal refractive indices where the crystal doesn't absorb by direct transitions, moved up by 0.16 eV to HSE06's gap. The lattice's part is left out.

Up to 2.31 eV the mean permittivity fits Sellmeier's form n² = 2.0300 + 1.4694 λ²/(λ² − 0.03681), with λ in µm, and misses by 3.7e-05 as a root mean square. From it come the group index, n − λ dn/dλ, and the dispersion of the group velocity, λ³/(2πc²) d²n/dλ². The lattice's part, which turns the dispersion negative in the infrared, is left out.

| Wavelength (nm) | Index | Group index | Dispersion (fs²/mm) |
| --- | --- | --- | --- |
| 589 | 1.917 | 2.019 | 363 |
| 656 | 1.907 | 1.986 | 305 |
| 1064 | 1.884 | 1.911 | 159 |
| 1550 | 1.877 | 1.889 | 104 |
| 2500 | 1.873 | 1.878 | 63 |

#### As a solar absorber

A film of thickness d with a mirror behind it absorbs the share 1 − exp(−2αd) of each energy in the standard spectrum AM1.5G (ASTM G173, 1000 W/m²), which gives its short-circuit current J. Its dark current is taken as the emission of a perfect absorber with its gap of 3.0592 eV, without spin–orbit coupling, at 300 K: J₀ = 2πq (kT)³ (x² + 2x + 2) exp(−x)/(h³c²) = 1.58e-45 mA/cm², with q the electron's charge and x the gap over kT. So a weak edge lowers the current, and isn't allowed to raise the open-circuit voltage, V = kT ln(J/J₀ + 1)/q. The efficiency is the greatest power on the diode's curve, J × V × the fill factor, over the sunlight's. All the sunlight above the gap would give 1.6 mA/cm² and 3.9%, which is Shockley and Queisser's limit. Defects, reflection and transport are left out.

| Thickness (nm) | J (mA/cm²) | Share of the light above the gap (%) | V (V) | Fill factor | Efficiency (%) |
| --- | --- | --- | --- | --- | --- |
| 50 | 0.04 | 3 | 2.585 | 0.944 | 0.1 |
| 100 | 0.08 | 5 | 2.602 | 0.945 | 0.2 |
| 200 | 0.15 | 10 | 2.618 | 0.945 | 0.4 |
| 500 | 0.32 | 20 | 2.637 | 0.945 | 0.8 |
| 1000 | 0.48 | 31 | 2.648 | 0.945 | 1.2 |
| 2000 | 0.63 | 41 | 2.655 | 0.946 | 1.6 |
| 5000 | 0.77 | 50 | 2.660 | 0.946 | 1.9 |

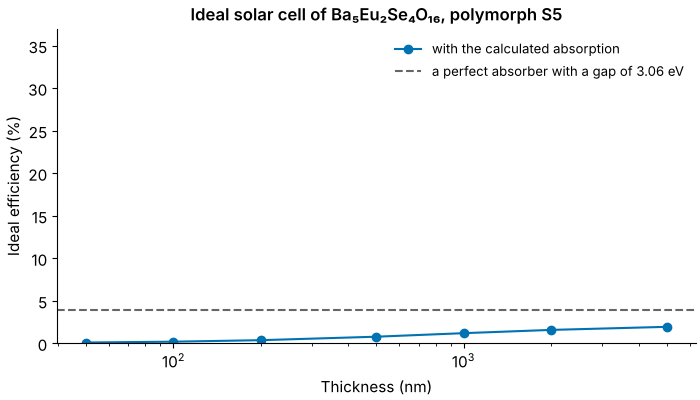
An ideal solar cell's efficiency against the film's thickness, with two passes of the light and a perfect absorber's dark current.

#### Error bars

Each value was found again from the coarser mesh's spectrum, and with the gap raised by its own error bar. Its error bar is the root of the sum of the two changes' squares. That covers the sampling of the Brillouin zone alone. The last column has each value with r²SCAN+rVV10+U's own gap. Neither covers excitons, local fields or the lattice's motion.

|  | Finer mesh | Coarser mesh | Gap raised by its error bar | ± | With no shift |
| --- | --- | --- | --- | --- | --- |
| Mean electronic permittivity after the shift | 3.499 | 3.559 | 3.490 | 0.060 | 3.545 |
| Least principal permittivity | 3.363 | 3.362 | 3.355 | 0.008 | 3.404 |
| Greatest principal permittivity | 3.599 | 3.746 | 3.589 | 0.148 | 3.648 |
| Mean index at 589 nm | 1.9165 | 1.9333 | 1.9134 | 0.0171 | 1.9321 |
| Birefringence at 589 nm without local fields | 0.0699 | 0.1119 | 0.0696 | 0.0420 | 0.0719 |
| Abbe number | 26.2 | 26.0 | 26.6 | 0.4 | 24.4 |
| Energy at which absorption first reaches 1 per µm (eV) | 3.931 | 3.522 | 3.962 | 0.410 | 3.780 |
| Absorption 0.5 eV above the least direct gap (1/µm) | 0.88 | 1.25 | 0.89 | 0.37 | 0.84 |
| Absorption 1 eV above the least direct gap (1/µm) | 1.56 | 0.55 | 1.57 | 1.01 | 1.49 |
| Ideal solar efficiency of a 500 nm film (%) | 0.79 | 0.71 | 0.72 | 0.10 | 1.20 |
| Ideal solar efficiency of a 2 µm film (%) | 1.58 | 1.41 | 1.45 | 0.22 | 2.34 |
| Solar limit of a perfect absorber with the same gap (%) | 3.93 | 3.93 | 3.56 | 0.37 | 5.88 |
| Reflectance at 589 nm (%) | 9.88 | 10.12 | 9.83 | 0.25 | 10.11 |

The error bar of HSE06's gaps is the 0.0327 eV between its two meshes, and covers the mesh alone.

#### Limits

The run with spin–orbit coupling gave no result, because it ran out of time.

The filling of the f shell comes from one start, and other fillings weren't searched here.

The shift rests on HSE06. Another hybrid can give another gap, which the error bars don't cover.

Local fields differ between the axes, so they can change the birefringence by far more than its error bar here. A self-consistent response to a field includes them, and this spectrum doesn't.

Gaussians at a few k-points give the absorption just above the edge as separate bumps, and what they spill under the least direct gap is cut from ε₂ but kept in ε₁. So the onset and any thin film's efficiency are rough.

Transitions within an open shell (d–d or f–f), which are weak but can set a crystal's colour, aren't described by independent electrons. Nor are the multiplets and the pull of a hole left in such a shell, so an edge that starts on one is rough.

The shift is matched to the least gap, whose edges have opposite spins in HSE06, but light keeps an electron's spin. HSE06's own least direct gap within one spin is 3.18 eV at its few points, against 3.08 eV after that shift. HSE06's points may miss its least direct gap, so neither edge is sure. These are HSE06's levels at that gap.

```
 spin component 2
 k-point     1 :       0.0000    0.0000    0.0000
  band No.  band energies     occupation
    203       2.6692      1.00000
    204       2.9542      1.00000
    205       6.1321      0.00000
    206       6.3037      0.00000
```

That gap is 6.1321 − 2.9542 = 3.178 eV, so the shift that matches it is 3.178 − 2.914 = 0.26 eV. The same spectrum was read again with that shift. The other tables and the pictures keep the first one.

| Quantity | Matched to the least gap | Matched to the least direct gap |
| --- | --- | --- |
| Shift (eV) | 0.16 | 0.26 |
| Least direct gap (eV) | 3.08 | 3.18 |
| Energy at which absorption first reaches 1 per µm (eV) | 3.93 | 4.03 |
| Mean permittivity | 3.50 | 3.47 |
| Mean index at 589 nm | 1.916 | 1.907 |
| Ideal solar efficiency of a 500 nm film (%) | 0.8 | 0.6 |
| Ideal solar efficiency of a 2 µm film (%) | 1.6 | 1.2 |
| Colour of daylight after 10 µm (CIELAB) | L* 100, a* 0, b* 0 | L* 100, a* 0, b* 0 |

```

mean index at 589 nm: 1.957, not 1.916 (2% more)
local fields are still left out, and the other values, tables and pictures keep the first bands
wall time: 4892 s on 16 CPU cores (AMD EPYC)
```

Further known sources of error: the limited number of empty bands; a numerical error that none of the above covers.

